# Simulated properties of K5Mn5Se3Br9, polymorph S21

The nominal charges in K5Mn5Se3Br9 are K +1, Mn +2, Se -2 and Br -1. A structure search gave the polymorphs and their orderings their names. “The learned potential” is the interatomic potential of that search. Our DFT code, like VASP, is a plane-wave DFT code. r²SCAN+EpsX is a hybrid whose share of exact exchange is set by the crystal's calculated ε∞. These logs supplement a report on the compound, whose other calculations supply the inputs that aren't derived here.

S21, an ordered state, as relaxed in r²SCAN+rVV10 with no U, in fractional coordinates:
P1; a 4.212, b 10.267, c 15.851, α 77.5, β 89.7, γ 80.2
K 0.612 0.592 0.676
K 0.732 0.334 0.229
K 0.809 0.093 0.022
K 0.855 0.072 0.728
K 0.540 0.756 0.346
Mn 0.177 0.691 0.107
Mn 0.111 0.483 0.936
Mn 0.280 0.260 0.529
Mn 0.540 0.770 0.882
Mn 0.928 0.950 0.499
Se 0.708 0.626 0.033
Se 0.069 0.705 0.811
Se 0.402 0.007 0.575
Br 0.230 0.335 0.669
Br 0.739 0.359 0.446
Br 0.908 0.022 0.338
Br 0.678 0.373 0.872
Br 0.138 0.560 0.263
Br 0.367 0.018 0.884
Br 0.345 0.896 0.145
Br 0.060 0.694 0.513
Br 0.247 0.297 0.081
K has 7 Se/Br at 3.12–3.80 Å; Mn has 4 or 5 Se/Br at 2.49–2.75 Å.
By those neighbours, the K polyhedra share corners, edges and faces with one another and form a three-dimensional network; the Mn polyhedra share corners and edges with one another and form chains. All the bonds between cations and anions together form a three-dimensional network.

A calculation below may use another cell or other axes, or relax the structure again.

## Magnetism of K5Mn5Se3Br9, polymorph S21

These runs look for the magnetic ground state. They fix a Hubbard U, try several fillings of the open shells, and go on to compare spin orders where there are any to compare.

Starting structure, polymorph S21, as r²SCAN+rVV10 relaxed it
atoms  volume (Å³ an atom)
22     29.956

Our DFT code, linear response in r²SCAN+U, polymorph S21, in a first state, with U in = Mn 4.0 eV, cell repeated 2×1×1
Crystal: 44 atoms, lattice volume = 1318.070 Å³
Mn (atom 5 and its equivalents): n₀ = 5.1993, χ₀ = -0.0592 eV⁻¹, χ = -0.0504 eV⁻¹, U = 2.954 eV
Mn (atom 6 and its equivalents): n₀ = 5.1959, χ₀ = -0.0554 eV⁻¹, χ = -0.0482 eV⁻¹, U = 2.671 eV
Mn (atom 7 and its equivalents): n₀ = 5.2105, χ₀ = -0.0603 eV⁻¹, χ = -0.0513 eV⁻¹, U = 2.921 eV
Mn (atom 8 and its equivalents): n₀ = 5.2197, χ₀ = -0.0664 eV⁻¹, χ = -0.0551 eV⁻¹, U = 3.087 eV
Mn (atom 9 and its equivalents): n₀ = 5.2104, χ₀ = -0.0612 eV⁻¹, χ = -0.0517 eV⁻¹, U = 2.996 eV

Our DFT code, linear response in r²SCAN+U, polymorph S21, in the lowest state of the search below, with U in = Mn 2.93 eV, cell repeated 2×1×1
Crystal: 44 atoms, lattice volume = 1318.070 Å³
Mn (atom 5 and its equivalents): n₀ = 5.2237, χ₀ = -0.0701 eV⁻¹, χ = -0.0577 eV⁻¹, U = 3.075 eV
Mn (atom 6 and its equivalents): n₀ = 5.2193, χ₀ = -0.0652 eV⁻¹, χ = -0.0551 eV⁻¹, U = 2.811 eV
Mn (atom 7 and its equivalents): n₀ = 5.2362, χ₀ = -0.0713 eV⁻¹, χ = -0.0586 eV⁻¹, U = 3.039 eV
Mn (atom 8 and its equivalents): n₀ = 5.2469, χ₀ = -0.0789 eV⁻¹, χ = -0.0630 eV⁻¹, U = 3.185 eV
Mn (atom 9 and its equivalents): n₀ = 5.2361, χ₀ = -0.0723 eV⁻¹, χ = -0.0590 eV⁻¹, U = 3.105 eV

U by element, polymorph S21. The U used comes from the state before the last search, as the mean over that element's sites, and the last column is how far it moves when recalculated in that search's lowest state
element  U used (eV)  from             change (eV)
Mn       2.93         linear response  0.11

Occupation-matrix control in r²SCAN+U, polymorph S21, Mn with 5 electrons: 5 of 5 starts converged (the shell has 1 high-spin filling), and the lowest 5 are listed
start                        above lowest (eV an ion)  gap (eV)  moments (μB)
↑ z2 xz yz x2-y2 xy, ↓ none  0.0000                    2.43      Mn |m| 4.45 to 4.55
↑ z2 yz x2-y2 xy, ↓ x2-y2    0.7759                    1.57      Mn |m| 2.74 to 4.55
↑ z2 yz x2-y2 xy, ↓ z2       1.1705                    1.34      Mn |m| 2.74 to 4.55
↑ z2 x2-y2 xy, ↓ z2 xy       2.4409                    2.35      Mn |m| 0.89 to 0.94
↑ z2 x2-y2 xy, ↓ z2 x2-y2    2.4447                    2.42      Mn |m| 0.87 to 0.95

Our DFT code, U-ramping in r²SCAN+U, polymorph S21 (some columns)
ramp step   1: up U = 0.0000 eV  F+E_penalty+E_count = -68834.05150863 eV  (n_scf = 21, accepted)
ramp step   2: up U = 0.2500 eV  F+E_penalty+E_count = -68833.84251649 eV  (n_scf = 11, accepted)
ramp step   3: up U = 0.5000 eV  F+E_penalty+E_count = -68833.63868813 eV  (n_scf = 11, accepted)
ramp step   4: up U = 1.0000 eV  F+E_penalty+E_count = -68833.24604525 eV  (n_scf = 12, accepted)
ramp step   5: up U = 1.5000 eV  F+E_penalty+E_count = -68832.87264411 eV  (n_scf = 12, accepted)
ramp step   6: up U = 2.2500 eV  F+E_penalty+E_count = -68832.34663999 eV  (n_scf = 12, accepted)
ramp step   7: up U = 2.9300 eV  F+E_penalty+E_count = -68831.90290332 eV  (n_scf = 12, accepted)

The routes to the ground state at that U, polymorph S21. Each is named for its start, which the run is free to leave. The fillings tried have the nominal charge's count of electrons, or one within an electron of it. Where none of them beat the state that the search began with, an element's lowest filling is that state's
route                          E (eV)        gap (eV)  moments (μB)
lowest of all                  -68832.01079  2.756     Mn +4.46,+4.54,+4.43,-4.43,-4.43
each element's lowest filling  -68831.9029   2.43      Mn +4.48,+4.55,+4.45,+4.45,+4.45
Our code's search              -68832.01079  2.756     Mn +4.46,+4.54,+4.43,-4.43,-4.43
U-ramping                      -68831.9029   2.43      Mn +4.48,+4.55,+4.45,+4.45,+4.45

Unlike fillings after relaxation of the cell and atoms in r²SCAN+U+D4, polymorph S21. The spin orders are calculated on filling 1
state      atoms  volume (Å³ an atom)  space group  E (eV)        gap (eV)  moments (μB)
filling 1  22     30.871               P1           -68833.79231  2.371     Mn +4.51,+4.58,+4.48,+4.49,+4.48
filling 2  22     30.493               P1           -68827.90528  1.215     Mn +4.49,+4.57,+2.77,+2.81,+2.76

The same in HSE06+D4, polymorph S21
state      E (eV)       gap (eV)  moments (μB)
filling 1  -68696.0562  2.829     Mn +4.48,+4.55,+4.45,+4.45,+4.45
filling 2  -68690.5378  1.753     Mn +4.46,+4.54,+2.76,+2.80,+2.75

The primitive cell to which the supercells and wavevectors below refer, and its spins, polymorph S21
a =   4.2288  -0.0018  -0.0009  (Å; length 4.229)
b =   1.7639  10.2643   0.0182  (Å; length 10.415)
c =   0.0567   3.5096  15.6522  (Å; length 16.041)
element  fractional position   moment (μB)
Mn       0.1748 0.6909 0.1073  +4.51
Mn       0.1151 0.4837 0.9355  +4.58
Mn       0.2802 0.2606 0.5287  +4.48
Mn       0.5431 0.7705 0.8813  +4.49
Mn       0.9273 0.9502 0.4999  +4.48

Collinear spin orders in r²SCAN+U, polymorph S21: the lowest 14 of 54, each against parallel spins in its own supercell (rows of the matrix on the primitive cell)
supercell    spins       above parallel (meV a primitive cell)  gap (eV)
101/010/002  uuuuuddddd  -92.520                                2.98
101/011/002  uuuudddddu  -92.254                                2.95
200/010/001  uddddduuuu  -92.171                                2.97
110/020/001  uddduduuud  -92.094                                2.95
101/010/002  uududddudu  -91.985                                2.98
101/011/002  uuduuddudd  -91.885                                2.93
101/010/002  uuuudddddu  -89.792                                2.98
200/010/001  uddduduuud  -89.641                                2.98
101/011/002  uuuuuddddd  -89.552                                2.94
101/010/002  uuduuddudd  -89.344                                2.97
110/020/001  uddddduuuu  -89.213                                2.94
101/011/002  uududddudu  -89.131                                2.94
101/011/002  udduuduudd  -88.412                                3.12
101/010/002  uduuududdd  -88.227                                3.12

The order that is called the lowest from here on, polymorph S21
uuuuuddddd in 101/010/002

Heisenberg fit, E = −Σ J s·s′ over pairs of unit spins within 7.75 Å, polymorph S21: 54 orders, rms energy 74.692 meV, rms miss of an order that is left out 3.190 meV
pair   distance (Å)  pairs a cell  J (meV)         error (meV)
Mn–Mn  3.46–3.46     1             -9.298          0.551
Mn–Mn  3.69–3.69     1             -8.491          0.667
Mn–Mn  3.89–3.90     2             -4.196          0.295
Mn–Mn  3.92–3.92     1             -7.332          0.450
Mn–Mn  3.98–3.98     1             -5.515          0.555
Mn–Mn  4.23–4.23     5             -3.827          0.078
Mn–Mn  4.36–4.36     1             -4.567          0.623
Mn–Mn  5.26–5.26     1             -1.501          0.973
Mn–Mn  6.19–6.19     1             not determined
Mn–Mn  6.29–6.29     1             0.121           0.352
Mn–Mn  6.42–6.42     1             0.131           0.345
Mn–Mn  6.69–6.69     1             0.079           0.333
Mn–Mn  6.79–6.79     1             not determined
Mn–Mn  6.89–6.89     1             not determined
Mn–Mn  7.00–7.00     1             -0.234          0.301
Mn–Mn  7.09–7.09     1             not determined
Mn–Mn  7.15–7.15     1             not determined
Mn–Mn  7.22–7.22     2             -0.862          0.232
Mn–Mn  7.38–7.38     2             -0.112          0.194
Mn–Mn  7.55–7.55     1             not determined
Mn–Mn  7.58–7.58     1             not determined
Mn–Mn  7.64–7.64     1             not determined

Our DFT code, HSE06, polymorph S21, the lowest order, run in supercell 101/010/002
Crystal: 44 atoms, lattice volume = 1358.338 Å³
Magnetization: 0.0000 μB (231.0000 up, 231.0000 down)
Absolute magnetization: 49.2901 μB (∫|ρ↑−ρ↓|, with the PAW one-centre terms)
E sigma→0 (E₀):  -137383.991173 eV

Our DFT code, HSE06, polymorph S21, a rival (uududddudu in 101/010/002), run in supercell 101/010/002
Crystal: 44 atoms, lattice volume = 1358.338 Å³
Magnetization: 0.0000 μB (231.0000 up, 231.0000 down)
Absolute magnetization: 49.3102 μB (∫|ρ↑−ρ↓|, with the PAW one-centre terms)
E sigma→0 (E₀):  -137383.989900 eV

Classical Monte Carlo on the fitted couplings, without anisotropy, polymorph S21. Those that aren't determined keep the damped fit's own values. The order parameter m is the root of the spins' share in their strongest wavevector, and the other columns are the largest cell's. χ is from the net moment's mean square with nothing subtracted, so in a cell with a net moment it grows with the cell
T (K)  m, 400 spins  m, 1680 spins  m, 4320 spins  C (k_B a spin)  χ (μB/T a spin)  net moment / saturation  wavevector
2      0.554         0.553          0.653          1.00            0.028            0.002                    0.444 0.25 0.333
3.61   0.494         0.505          0.564          1.04            0.0321           0.002                    0.444 0.25 0.333
4.8    0.424         0.299          0.281          1.43            0.0318           0.003                    0.444 0.25 0.333
5.93   0.358         0.258          0.195          1.18            0.0349           0.003                    0.444 0.25 0.333
7.87   0.330         0.199          0.136          0.93            0.0324           0.003                    0.444 0.375 0.5
10     0.300         0.175          0.119          1.06            0.0298           0.004                    0.5 0.5 0.333

Peaks in that Monte Carlo, polymorph S21
spins  peak of m's variance (K)  maximum of smoothed C (K)  its height (k_B a spin)
400    3.35                      5.15                       1.31
1680   4.1                       3.37                       1.18
4320   4.73                      4.8                        1.31
peak of m's variance for 8 sets of couplings drawn from the fit's errors, each cooled through half as many temperatures, 400 spins (K): 4.7, 8.2, 8.08, 8.06, 6.71, 6.01, 14.48, 7.34
their standard deviation (K): 2.9
m at the lowest temperature (2 K), from the smallest cell to the largest: 0.554, 0.553, 0.653
the largest cell's strongest wavevector at the 8 temperatures below the peak: 0.444 0.25 0.333 at 8
its highest m there: 0.653, too low to establish an order with one wavevector

The lowest order after its own relaxation in r²SCAN+U+D4, polymorph S21. A supercell has its own k-mesh, so this energy doesn't compare with the primitive cell's
state         atoms  volume (Å³ an atom)  space group  E (eV)         gap (eV)  moments (μB)
lowest order  44     30.765               P1           -137667.79254  3.003     Mn |m| 4.44 to 4.56



Our DFT code, the lowest of the runs with spin–orbit coupling, polymorph S21. Fully relativistic potentials give this energy a zero of its own
Magnetization: |M| = 0.0000 μB,  M = (+0.0000, +0.0000, -0.0000) μB
E sigma→0 (E₀):  -137566.659161 eV
--- Hubbard shell moments (per corrected site; Tr N in electrons; μ in μ_B) ---
  shell 0 (Mn): Tr N=5.2269  μ_S=(+4.5095, -1.3943, -0.3625)  μ_L=(+0.0070, -0.0038, -0.0002)  μ=(+4.5166, -1.3981, -0.3627)
  shell 1 (Mn): Tr N=5.2178  μ_S=(+4.5286, -1.4000, -0.3641)  μ_L=(+0.0073, -0.0020, -0.0007)  μ=(+4.5358, -1.4021, -0.3648)
  shell 2 (Mn): Tr N=5.2353  μ_S=(+4.5072, -1.3933, -0.3624)  μ_L=(+0.0090, -0.0016, -0.0004)  μ=(+4.5162, -1.3949, -0.3628)
  shell 3 (Mn): Tr N=5.2548  μ_S=(+4.4781, -1.3842, -0.3603)  μ_L=(+0.0069, -0.0016, -0.0008)  μ=(+4.4850, -1.3859, -0.3610)
  shell 4 (Mn): Tr N=5.2381  μ_S=(+4.5009, -1.3916, -0.3619)  μ_L=(+0.0072, -0.0026, -0.0005)  μ=(+4.5081, -1.3942, -0.3624)
  (the other shells' lines are left out)

Our DFT code, high-frequency dielectric tensor by linear response in HSE06, polymorph S21, and the hybrid's share of exact exchange
  3.359   -0.017   -0.007
 -0.017    3.191    0.019
 -0.007    0.019    3.163
3 / trace = 3 / 9.713 = 0.309
Our DFT code warned that the k-mesh looks too coarse for this response.

On the structure relaxed in r2SCAN+EpsX+D4, polymorph S21 (44 atoms, P1, 30.308 Å³ an atom). The gaps are between the points of a coarse k-mesh, and so are upper limits
method and order                E (eV)         gap (eV)  net moment (μB)  moments (μB)
r2SCAN+EpsX+D4, lowest order    -137647.61929  4.85      0.0              Mn |m| 4.46 to 4.58
r2SCAN+EpsX+D4, parallel spins  -137647.3431   4.231     50.0             Mn |m| 4.49 to 4.59
HSE06+D4, lowest order          -137392.77762  3.407     0.0              Mn |m| 4.38 to 4.51

The lowest order's own cell after that relaxation, and its moments over 0.3 μB, polymorph S21
a =   8.3774  -0.0021  -0.0017  (Å; length 8.377)
b =  -1.7489 -10.2170  -0.0073  (Å; length 10.366)
c =   4.1318  -3.4779 -15.5830  (Å; length 16.492)
element  fractional position   moment (μB)
Mn       0.1403 0.3102 0.8928  +4.50
Mn       0.5206 0.5139 0.0648  +4.58
Mn       0.4043 0.7400 0.4715  +4.48
Mn       0.7147 0.2321 0.1182  +4.46
Mn       0.7160 0.0492 0.4997  +4.48
Mn       0.6402 0.3102 0.8928  -4.50
Mn       0.0206 0.5139 0.0648  -4.58
Mn       0.9043 0.7400 0.4715  -4.48
Mn       0.2147 0.2321 0.1182  -4.46
Mn       0.2160 0.0492 0.4997  -4.48

### Limits

An order is the lowest only among the collinear ones that were tried, and on the one state of the open shells that they started from. Any temperature is for classical spins with fitted couplings. For an open f shell that isn't half filled, those leave out the shell's large anisotropy, and the temperature is no prediction.

## Charges and bonding of K5Mn5Se3Br9 in polymorph S21

It is one ordered structure, in space group P1.

Bader's analysis divides space at the surfaces across which the electron density has no gradient, so that each nucleus has a basin. The basins were found in the density of all electrons, rebuilt from the projector-augmented waves, with the weights of Yu and Trinkle in critic2. The smooth valence density was then added up in them, since a grid can't resolve the cusps at the nuclei.

The cell has 22 atoms, and these vectors in Å, which fix the axes x, y and z and all fractional coordinates: a₁ = (4.2119, -0.0031, 0.0047); a₂ = (1.7535, 10.1165, 0.0175); a₃ = (0.0761, 3.4549, 15.4702). The density is that of r²SCAN+rVV10 in VASP at 600 eV, on a 6×3×2 mesh of k-points, and is tabulated on a grid of 72×180×270 points. A Hubbard U − J of 1.6 eV on the d shell of Mn is added, as calculated in VASP for this composition, chosen within the range tried to match HSE06's moment, and the structure is kept as it was relaxed, without a U and with the relaxation's own spins. The spins are in the lowest collinear order that was found for a cell of 22 atoms, with opposed sublattices.

```
       N       E                     dE             d eps       ncg     rms          rms(c)
DAV:   1     0.399430708359E+04    0.39943E+04   -0.87482E+04 11248   0.182E+03
DAV:   2     0.612944298988E+03   -0.33814E+04   -0.32838E+04 18548   0.116E+03
DAV:   3    -0.196420736587E+03   -0.80937E+03   -0.77037E+03 19688   0.672E+02
DAV:   4    -0.345661218160E+03   -0.14924E+03   -0.14383E+03 19840   0.360E+02
DAV:   5    -0.372531262378E+03   -0.26870E+02   -0.25983E+02 19840   0.124E+02
DAV:   6    -0.379976723395E+03   -0.74455E+01   -0.71638E+01 19840   0.454E+01    0.477E+01
DAV:   7    -0.306737064141E+03    0.73240E+02   -0.17077E+02 17296   0.121E+02    0.140E+01
DAV:   8    -0.309389666423E+03   -0.26526E+01   -0.33121E+01 19840   0.452E+01    0.867E+00
DAV:   9    -0.309829679319E+03   -0.44001E+00   -0.14316E+01 18992   0.347E+01    0.481E+00
DAV:  10    -0.310096630570E+03   -0.26695E+00   -0.43282E+00 18984   0.139E+01    0.334E+00
DAV:  11    -0.310130781216E+03   -0.34151E-01   -0.15103E+00 17296   0.217E+01    0.124E+00
DAV:  12    -0.310170383936E+03   -0.39603E-01   -0.31321E-01 19528   0.429E+00    0.804E-01
DAV:  13    -0.310175439985E+03   -0.50560E-02   -0.10800E-01 19336   0.415E+00    0.484E-01
DAV:  14    -0.310178735755E+03   -0.32958E-02   -0.29571E-02 18740   0.169E+00    0.334E-01
DAV:  15    -0.310178863412E+03   -0.12766E-03   -0.13183E-02 19136   0.130E+00    0.139E-01
DAV:  16    -0.310178870488E+03   -0.70768E-05   -0.47363E-03 19176   0.619E-01    0.962E-02
DAV:  17    -0.310178338788E+03    0.53170E-03   -0.14565E-03 18456   0.427E-01    0.626E-02
DAV:  18    -0.310178191378E+03    0.14741E-03   -0.10113E-03 18380   0.280E-01    0.526E-02
DAV:  19    -0.310178181460E+03    0.99184E-05   -0.27609E-04 16080   0.161E-01    0.309E-02
DAV:  20    -0.310178081878E+03    0.99582E-04   -0.14429E-04 13820   0.248E-01    0.144E-02
DAV:  21    -0.310178068158E+03    0.13720E-04   -0.25795E-04 15176   0.158E-01    0.150E-02
DAV:  22    -0.310178070423E+03   -0.22647E-05   -0.10312E-04 14576   0.801E-02    0.928E-03
DAV:  23    -0.310178064467E+03    0.59561E-05   -0.64588E-06  8416   0.601E-02
   1 F= -.31017806E+03 E0= -.31017806E+03  d E =-.422628E-20  mag=     5.0001
```

This is critic2's table, with the atoms in order of atomic number. Volumes are in bohr³, each of 0.14818 Å³. The last column has the valence electrons in each basin, and the columns cp, ncp and mult, which label the sites, aren't used. Nor are Pop and Lap, the sums of the whole density and its Laplacian, which the cusps spoil.

```
* Integrated atomic properties
# Integrable properties 1 to 4
# Id   cp   ncp   Name  Z   mult     Volume            Pop             Lap          electrons
  1    1    1      K    19  --   1.48604131E+02  1.78614673E+01  8.95995986E-02  8.15594535E+00
  2    2    2      K    19  --   1.52861180E+02  1.82853476E+01  3.95752898E-01  8.15522438E+00
  3    3    3      K    19  --   1.38924291E+02  1.83386666E+01 -2.71217020E-02  8.16922361E+00
  4    4    4      K    19  --   1.43914102E+02  1.77678236E+01  3.31750260E-02  8.16815914E+00
  5    5    5      K    19  --   1.46406944E+02  1.85007132E+01  3.06273582E-01  8.15198133E+00
  6    6    6      Mn   25  --   1.04990916E+02  2.36830280E+01  3.93518272E-01  1.37768045E+01
  7    7    7      Mn   25  --   9.09636808E+01  2.37956862E+01  1.13097928E-01  1.37193650E+01
  8    8    8      Mn   25  --   1.03071625E+02  2.39778136E+01  4.75078557E-01  1.37573113E+01
  9    9    9      Mn   25  --   1.01797939E+02  2.34407143E+01 -9.99741276E-02  1.38356894E+01
  10   10   10     Mn   25  --   1.01653154E+02  2.42243818E+01 -8.04213307E-01  1.37840894E+01
  11   11   11     Se   34  --   2.30046380E+02  3.47557247E+01  1.09508413E-01  7.19596257E+00
  12   12   12     Se   34  --   2.65872790E+02  4.27598676E+01  2.48819827E+00  7.22380055E+00
  13   13   13     Se   34  --   2.72765220E+02  3.78494040E+01  7.59544205E-01  7.21175823E+00
  14   14   14     Br   35  --   2.67239720E+02  3.43177893E+01 -1.16131648E+00  7.73715923E+00
  15   15   15     Br   35  --   2.73625013E+02  3.44832361E+01 -6.29000915E-01  7.70424081E+00
  16   16   16     Br   35  --   3.08267606E+02  3.51367066E+01 -2.70391771E-01  7.74759625E+00
  17   17   17     Br   35  --   2.50484838E+02  3.48835856E+01  4.01682291E-01  7.72828225E+00
  18   18   18     Br   35  --   2.65977171E+02  3.89874756E+01 -8.03181782E-01  7.75366566E+00
  19   19   19     Br   35  --   2.65661459E+02  3.43562908E+01 -9.04974946E-01  7.75720339E+00
  20   20   20     Br   35  --   2.70058146E+02  3.64164265E+01 -6.80790540E-01  7.73927960E+00
  21   21   21     Br   35  --   2.78009964E+02  3.45326433E+01 -5.43872929E-01  7.75974451E+00
  22   22   22     Br   35  --   2.66186884E+02  3.48737536E+01  3.59409464E-01  7.76751259E+00
------------------------------------------------------------------------------------------------
  Sum                            4.44738315E+03  6.43228546E+02 -2.98611136E-12  2.00999999E+02
```

critic2 took 11.1 s, reading the grids included, with 16 threads (AMD EPYC).

The basins hold 201.000 of the cell's 201 valence electrons, and fill 659.03 of its 659.03 Å³. An atom's charge is the valence count that the calculation gives it, less the electrons N in its basin. Its radius is that of a sphere of the basin's volume.

The moments are sums of VASP's spin density in soft-edged spheres round the atoms, as large as can be without overlapping (radii Mn 1.13 Å). They miss the spin between the spheres, so they can lie below VASP's projected moments.

| Site | Atoms | Fractional position | Valence | N | Charge (e) | Volume (Å³) | Radius (Å) | Moment in a sphere (μB) |
| --- | --- | --- | --- | --- | --- | --- | --- | --- |
| K1 | 1 | 0.612 0.592 0.676 | 9 | 8.156 | +0.844 | 22.02 | 1.74 | 0.00 |
| K2 | 1 | 0.732 0.334 0.229 | 9 | 8.155 | +0.845 | 22.65 | 1.76 | 0.00 |
| K3 | 1 | 0.809 0.093 0.022 | 9 | 8.169 | +0.831 | 20.59 | 1.70 | 0.00 |
| K4 | 1 | 0.855 0.072 0.728 | 9 | 8.168 | +0.832 | 21.33 | 1.72 | 0.00 |
| K5 | 1 | 0.540 0.756 0.346 | 9 | 8.152 | +0.848 | 21.70 | 1.73 | 0.00 |
| Mn1 | 1 | 0.177 0.691 0.107 | 15 | 13.777 | +1.223 | 15.56 | 1.55 | +4.42 |
| Mn2 | 1 | 0.111 0.483 0.936 | 15 | 13.719 | +1.281 | 13.48 | 1.48 | +4.45 |
| Mn3 | 1 | 0.280 0.260 0.529 | 15 | 13.757 | +1.243 | 15.27 | 1.54 | +4.40 |
| Mn4 | 1 | 0.540 0.770 0.882 | 15 | 13.836 | +1.164 | 15.08 | 1.53 | -4.36 |
| Mn5 | 1 | 0.928 0.950 0.499 | 15 | 13.784 | +1.216 | 15.06 | 1.53 | -4.40 |
| Se1 | 1 | 0.708 0.626 0.033 | 6 | 7.196 | -1.196 | 34.09 | 2.01 | +0.02 |
| Se2 | 1 | 0.069 0.705 0.811 | 6 | 7.224 | -1.224 | 39.40 | 2.11 | -0.01 |
| Se3 | 1 | 0.402 0.007 0.575 | 6 | 7.212 | -1.212 | 40.42 | 2.13 | -0.01 |
| Br1 | 1 | 0.230 0.335 0.669 | 7 | 7.737 | -0.737 | 39.60 | 2.11 | +0.03 |
| Br2 | 1 | 0.739 0.359 0.446 | 7 | 7.704 | -0.704 | 40.55 | 2.13 | +0.04 |
| Br3 | 1 | 0.908 0.022 0.338 | 7 | 7.748 | -0.748 | 45.68 | 2.22 | -0.03 |
| Br4 | 1 | 0.678 0.373 0.872 | 7 | 7.728 | -0.728 | 37.12 | 2.07 | +0.04 |
| Br5 | 1 | 0.138 0.560 0.263 | 7 | 7.754 | -0.754 | 39.41 | 2.11 | +0.03 |
| Br6 | 1 | 0.367 0.018 0.884 | 7 | 7.757 | -0.757 | 39.37 | 2.11 | -0.02 |
| Br7 | 1 | 0.345 0.896 0.145 | 7 | 7.739 | -0.739 | 40.02 | 2.12 | +0.03 |
| Br8 | 1 | 0.060 0.694 0.513 | 7 | 7.760 | -0.760 | 41.20 | 2.14 | -0.03 |
| Br9 | 1 | 0.247 0.297 0.081 | 7 | 7.768 | -0.768 | 39.44 | 2.11 | +0.02 |

For an error bar the charges were found again in r²SCAN+U with lighter settings: 500 eV, a 3×1×1 mesh, a grid of 60×144×240 points and no rVV10.

```
* Integrated atomic properties
# Integrable properties 1 to 4
# Id   cp   ncp   Name  Z   mult     Volume            Pop             Lap          electrons
  1    1    1      K    19  --   1.48911397E+02  1.77866071E+01  1.45956440E-01  8.15383015E+00
  2    2    2      K    19  --   1.53044501E+02  2.13840934E+01 -2.20386145E+00  8.15272042E+00
  3    3    3      K    19  --   1.38857830E+02  1.74454137E+01 -8.04365363E-03  8.16687680E+00
  4    4    4      K    19  --   1.44231762E+02  1.76149028E+01 -7.87078198E-02  8.16605019E+00
  5    5    5      K    19  --   1.46543378E+02  1.80465015E+01  6.13719261E-03  8.15008563E+00
  6    6    6      Mn   25  --   1.04655311E+02  2.26753126E+01  4.38013409E-01  1.37682600E+01
  7    7    7      Mn   25  --   9.05974922E+01  2.24672207E+01  9.71088549E-03  1.37106074E+01
  8    8    8      Mn   25  --   1.02512876E+02  2.36026218E+01  1.72311405E-01  1.37499285E+01
  9    9    9      Mn   25  --   1.01063903E+02  2.32078959E+01 -3.36501133E-01  1.38266765E+01
  10   10   10     Mn   25  --   1.01350651E+02  2.29095676E+01  1.15922419E-02  1.37767168E+01
  11   11   11     Se   34  --   2.30850844E+02  3.41413917E+01  3.50274341E-01  7.20742929E+00
  12   12   12     Se   34  --   2.66227556E+02  3.39108168E+01 -3.53892521E-01  7.23149409E+00
  13   13   13     Se   34  --   2.73060880E+02  4.89887201E+01 -3.02521404E+00  7.22137381E+00
  14   14   14     Br   35  --   2.67259166E+02  3.45249070E+01 -1.99559029E-01  7.74053613E+00
  15   15   15     Br   35  --   2.73904806E+02  3.50612290E+01  1.34838216E+00  7.70792055E+00
  16   16   16     Br   35  --   3.08517638E+02  3.44062372E+01 -8.41513967E-01  7.75077399E+00
  17   17   17     Br   35  --   2.50525911E+02  3.43436302E+01  3.10871974E-01  7.73114494E+00
  18   18   18     Br   35  --   2.66136192E+02  3.49037395E+01  2.84584309E-01  7.75597631E+00
  19   19   19     Br   35  --   2.65477734E+02  3.50832242E+01  2.67191788E+00  7.75870313E+00
  20   20   20     Br   35  --   2.69947188E+02  3.57739250E+01 -2.16958557E-03  7.74080672E+00
  21   21   21     Br   35  --   2.77836522E+02  3.51046171E+01  1.39731313E+00  7.76348245E+00
  22   22   22     Br   35  --   2.65869615E+02  3.51204137E+01 -9.76021590E-02  7.76860526E+00
------------------------------------------------------------------------------------------------
  Sum                            4.44738315E+03  6.38502988E+02  2.22110802E-11  2.00999999E+02
```

critic2 took 5.1 s, reading the grids included, with 16 threads (AMD EPYC).

Then they were found with those settings in the hybrid HSE06, with no U.

```
       N       E                     dE             d eps       ncg     rms          rms(c)
DAV:   1    -0.153156135913E+03   -0.15316E+03   -0.22454E+00  1672   0.154E+01    0.165E+00
DAV:   2    -0.153186414921E+03   -0.30279E-01   -0.25250E-01  2024   0.371E+00    0.157E+00
DAV:   3    -0.153186165031E+03    0.24989E-03   -0.18603E-02  1920   0.120E+00    0.121E+00
DAV:   4    -0.153184195103E+03    0.19699E-02   -0.21321E-03  1088   0.455E-01    0.937E-01
DAV:   5    -0.153183343033E+03    0.85207E-03   -0.28130E-03  1120   0.431E-01    0.703E-01
DAV:   6    -0.153183160989E+03    0.18204E-03   -0.21443E-03  1016   0.398E-01    0.533E-01
DAV:   7    -0.153183135092E+03    0.25897E-04   -0.84035E-04   888   0.392E-01    0.403E-01
DAV:   8    -0.153183149642E+03   -0.14550E-04   -0.63527E-04   848   0.368E-01    0.306E-01
DAV:   9    -0.153183189427E+03   -0.39785E-04   -0.61362E-04   848   0.390E-01    0.231E-01
DAV:  10    -0.153183238403E+03   -0.48976E-04   -0.56687E-04   824   0.362E-01    0.176E-01
DAV:  11    -0.153183285864E+03   -0.47461E-04   -0.50480E-04   824   0.368E-01    0.133E-01
DAV:  12    -0.153183328202E+03   -0.42337E-04   -0.43749E-04   784   0.326E-01    0.101E-01
DAV:  13    -0.153183363009E+03   -0.34807E-04   -0.37155E-04   776   0.322E-01    0.763E-02
DAV:  14    -0.153183391595E+03   -0.28586E-04   -0.31078E-04   776   0.279E-01
   1 F= -.15318339E+03 E0= -.15318339E+03  d E =-.896705E-40  mag=     5.0000
```

```
* Integrated atomic properties
# Integrable properties 1 to 4
# Id   cp   ncp   Name  Z   mult     Volume            Pop             Lap          electrons
  1    1    1      K    19  --   1.49121691E+02  1.77883393E+01  8.78059895E-02  8.15493138E+00
  2    2    2      K    19  --   1.53379380E+02  2.13858195E+01 -2.21312725E+00  8.15455069E+00
  3    3    3      K    19  --   1.39069865E+02  1.74463667E+01 -1.23512146E-02  8.16872522E+00
  4    4    4      K    19  --   1.44367179E+02  1.76163324E+01 -5.59053515E-02  8.16718242E+00
  5    5    5      K    19  --   1.46715849E+02  1.80475772E+01 -1.02884029E-02  8.15021833E+00
  6    6    6      Mn   25  --   1.04904979E+02  2.26804337E+01  4.13735858E-01  1.37745478E+01
  7    7    7      Mn   25  --   9.10298133E+01  2.24747072E+01 -4.25718985E-03  1.37188814E+01
  8    8    8      Mn   25  --   1.02867274E+02  2.36096064E+01  1.62407121E-01  1.37564094E+01
  9    9    9      Mn   25  --   1.01601580E+02  2.32172133E+01 -3.45449201E-01  1.38367176E+01
  10   10   10     Mn   25  --   1.01930355E+02  2.29191772E+01  7.67161798E-03  1.37855142E+01
  11   11   11     Se   34  --   2.30635388E+02  3.41325098E+01  3.55670775E-01  7.20025594E+00
  12   12   12     Se   34  --   2.65923868E+02  3.39032875E+01 -4.00128289E-01  7.22480697E+00
  13   13   13     Se   34  --   2.72454209E+02  4.89804698E+01 -3.17349210E+00  7.21142463E+00
  14   14   14     Br   35  --   2.66913783E+02  3.45227495E+01 -1.47947184E-01  7.73666438E+00
  15   15   15     Br   35  --   2.73595209E+02  3.50589622E+01  1.30431972E+00  7.70489414E+00
  16   16   16     Br   35  --   3.08299006E+02  3.44042262E+01 -7.43031096E-01  7.74750716E+00
  17   17   17     Br   35  --   2.50398128E+02  3.43414491E+01  3.18140935E-01  7.73007837E+00
  18   18   18     Br   35  --   2.65898985E+02  3.49015308E+01  2.67622048E-01  7.75401774E+00
  19   19   19     Br   35  --   2.65287215E+02  3.50798005E+01  2.81103693E+00  7.75653351E+00
  20   20   20     Br   35  --   2.69888539E+02  3.57721221E+01  1.18056369E-02  7.74042641E+00
  21   21   21     Br   35  --   2.77456452E+02  3.51025477E+01  1.42697217E+00  7.75834120E+00
  22   22   22     Br   35  --   2.65644406E+02  3.51178631E+01 -6.12115168E-02  7.76737025E+00
------------------------------------------------------------------------------------------------
  Sum                            4.44738315E+03  6.38503091E+02 -3.21755816E-12  2.00999999E+02
```

The error bar is the root of the sum of the squares of the two changes in each element's mean. It covers the settings and the choice between these two functionals, and not the choice of how to divide space.

| Element | First run (e) | Lighter settings (e) | HSE06 (e) | ± |
| --- | --- | --- | --- | --- |
| K | +0.840 | +0.842 | +0.841 | 0.002 |
| Mn | +1.225 | +1.234 | +1.226 | 0.011 |
| Se | -1.211 | -1.220 | -1.212 | 0.012 |
| Br | -0.744 | -0.746 | -0.744 | 0.004 |

Hirshfeld's rule divides space otherwise. It shares the density at each point among the atoms in proportion to their free, neutral densities, and usually gives smaller charges. Here it was applied to the smooth valence density of the first run.

```
* Integrated atomic properties
# Integrable properties 1 to 4
# Id   cp   ncp   Name  Z   mult     Volume            Pop             Lap          electrons
  1    1    1      K    19  --   2.42119149E+02  1.85214536E+01  1.41718031E+00  8.79859769E+00
  2    2    2      K    19  --   2.59916612E+02  1.89261184E+01  1.42107426E+00  8.77986311E+00
  3    3    3      K    19  --   2.28837322E+02  1.90040964E+01  1.46541977E+00  8.81667924E+00
  4    4    4      K    19  --   2.27359287E+02  1.84151918E+01  1.34044082E+00  8.79823618E+00
  5    5    5      K    19  --   2.42368119E+02  1.91674970E+01  1.50825625E+00  8.80252242E+00
  6    6    6      Mn   25  --   1.75629336E+02  2.46638545E+01  1.16285626E+00  1.47207977E+01
  7    7    7      Mn   25  --   1.59934988E+02  2.48334773E+01  1.35559795E+00  1.47242593E+01
  8    8    8      Mn   25  --   1.85566958E+02  2.49827631E+01  1.25329625E+00  1.47264217E+01
  9    9    9      Mn   25  --   1.69499988E+02  2.44215759E+01  9.92085855E-01  1.47755537E+01
  10   10   10     Mn   25  --   1.80919700E+02  2.52275733E+01  1.13358611E+00  1.47491752E+01
  11   11   11     Se   34  --   1.62885253E+02  3.37579441E+01 -1.04738347E+00  6.23865827E+00
  12   12   12     Se   34  --   1.84715641E+02  4.17920235E+01 -1.11680251E+00  6.29379538E+00
  13   13   13     Se   34  --   1.85248349E+02  3.68683823E+01 -1.07611710E+00  6.27069143E+00
  14   14   14     Br   35  --   2.05171297E+02  3.37342159E+01 -1.06275879E+00  7.17083405E+00
  15   15   15     Br   35  --   2.02825359E+02  3.38465266E+01 -1.10088166E+00  7.08564030E+00
  16   16   16     Br   35  --   2.23912106E+02  3.45663927E+01 -1.03690642E+00  7.19283192E+00
  17   17   17     Br   35  --   1.93204133E+02  3.42617360E+01 -1.13548698E+00  7.12303792E+00
  18   18   18     Br   35  --   2.02048370E+02  3.84038953E+01 -1.10103310E+00  7.18694549E+00
  19   19   19     Br   35  --   2.00350316E+02  3.37539450E+01 -1.10415755E+00  7.17304391E+00
  20   20   20     Br   35  --   2.05861910E+02  3.58445725E+01 -1.05369817E+00  7.18382795E+00
  21   21   21     Br   35  --   2.09402938E+02  3.39414817E+01 -1.10081792E+00  7.18492110E+00
  22   22   22     Br   35  --   1.99606022E+02  3.42938293E+01 -1.11375017E+00  7.20366509E+00
------------------------------------------------------------------------------------------------
  Sum                            4.44738315E+03  6.43228546E+02 -6.59710064E-11  2.00999999E+02
```

critic2 took 23.0 s, reading the grids included, with 16 threads (AMD EPYC).

| Element | Valence | Mean N | Hirshfeld charge (e) | Bader charge (e) |
| --- | --- | --- | --- | --- |
| K | 9 | 8.799 | +0.201 | +0.840 |
| Mn | 15 | 14.739 | +0.261 | +1.225 |
| Se | 6 | 6.268 | -0.268 | -1.211 |
| Br | 7 | 7.167 | -0.167 | -0.744 |

The nominal charges are oxidation states that were assumed with the composition, and not calculated, so they need not be this structure's. Against them the mean Bader charges are K +0.84 for +1 (84%), Mn +1.23 for +2 (61%), Se -1.21 for -2 (61%) and Br -0.74 for -1 (74%).

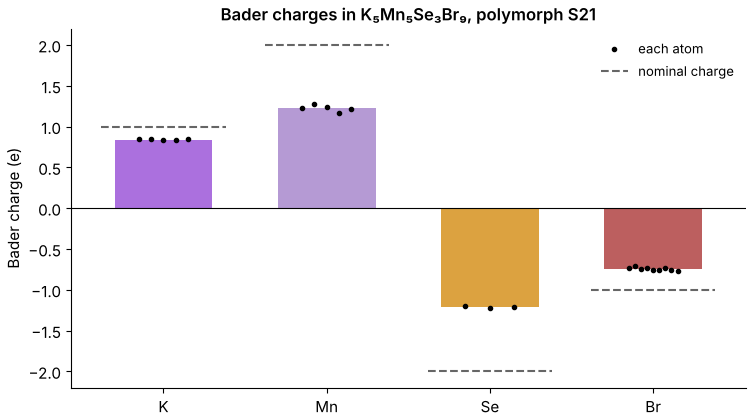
The Bader charge of each atom (dots) and each element's mean (bars), with the assumed nominal charges (dashed).

Neighbours are pairs with no third atom in the sphere that they span, and within 1.2 times either atom's nearest distance, with each distance scaled by the two covalent radii. A contact with under a fifth of the density of the densest one between the same elements is left out, as is one whose line dips twice. Along each pair's straight line the density of all electrons was interpolated, and its least value found. That lies close to the bond critical point of an unbent bond. It is low where closed shells touch, and higher where electrons are shared. Its place divides the distance into two radii.

| Pair | Distance (Å) | In the cell | Least density (e/Å³) | First radius (Å) | Second radius (Å) |
| --- | --- | --- | --- | --- | --- |
| Mn3–Se3 | 2.505 | 1 | 0.405 | 1.13 | 1.38 |
| Mn4–Se2 | 2.541 | 1 | 0.370 | 1.12 | 1.42 |
| Mn4–Se2 | 2.543 | 1 | 0.369 | 1.12 | 1.42 |
| Mn5–Se3 | 2.548 | 1 | 0.363 | 1.12 | 1.43 |
| Mn4–Se1 | 2.550 | 1 | 0.365 | 1.12 | 1.43 |
| Mn5–Se3 | 2.554 | 1 | 0.359 | 1.12 | 1.43 |
| Mn1–Se1 | 2.566 | 1 | 0.354 | 1.13 | 1.44 |
| Mn1–Se1 | 2.579 | 1 | 0.336 | 1.13 | 1.44 |
| Mn2–Se2 | 2.645 | 1 | 0.314 | 1.16 | 1.48 |
| Mn2–Se1 | 2.739 | 1 | 0.250 | 1.21 | 1.53 |
| Mn3–Br1 | 2.494 | 1 | 0.386 | 1.10 | 1.40 |
| Mn5–Br3 | 2.496 | 1 | 0.382 | 1.10 | 1.40 |
| Mn1–Br7 | 2.518 | 1 | 0.368 | 1.11 | 1.41 |
| Mn4–Br6 | 2.532 | 1 | 0.351 | 1.11 | 1.42 |
| Mn1–Br5 | 2.553 | 1 | 0.341 | 1.12 | 1.43 |
| Mn5–Br8 | 2.553 | 1 | 0.341 | 1.12 | 1.43 |
| Mn3–Br2 | 2.562 | 1 | 0.332 | 1.13 | 1.43 |
| Mn3–Br2 | 2.572 | 1 | 0.325 | 1.13 | 1.44 |
| Mn2–Br4 | 2.615 | 1 | 0.301 | 1.15 | 1.46 |
| Mn2–Br9 | 2.647 | 1 | 0.283 | 1.16 | 1.48 |
| Mn2–Br4 | 2.749 | 1 | 0.233 | 1.21 | 1.54 |
| K3–Br7 | 3.124 | 1 | 0.102 | 1.44 | 1.69 |
| K3–Br9 | 3.161 | 1 | 0.095 | 1.45 | 1.71 |
| K4–Br6 | 3.177 | 1 | 0.091 | 1.46 | 1.72 |
| K3–Br6 | 3.185 | 1 | 0.089 | 1.47 | 1.72 |
| K4–Br6 | 3.216 | 1 | 0.085 | 1.48 | 1.74 |
| K2–Br9 | 3.226 | 1 | 0.084 | 1.48 | 1.74 |
| K2–Br5 | 3.238 | 1 | 0.081 | 1.49 | 1.75 |
| K2–Br5 | 3.239 | 1 | 0.081 | 1.49 | 1.75 |
| K5–Br7 | 3.241 | 1 | 0.079 | 1.49 | 1.75 |
| K2–Br9 | 3.246 | 1 | 0.080 | 1.49 | 1.75 |
| K2–Br3 | 3.256 | 1 | 0.077 | 1.50 | 1.76 |
| K3–Br4 | 3.272 | 1 | 0.075 | 1.51 | 1.77 |
| K1–Br8 | 3.291 | 1 | 0.072 | 1.51 | 1.78 |
| K3–Br9 | 3.292 | 1 | 0.073 | 1.51 | 1.78 |
| K3–Br6 | 3.313 | 1 | 0.068 | 1.52 | 1.79 |
| K5–Br5 | 3.314 | 1 | 0.069 | 1.49 | 1.82 |
| K4–Br1 | 3.315 | 1 | 0.070 | 1.49 | 1.82 |
| K5–Br8 | 3.330 | 1 | 0.068 | 1.50 | 1.83 |
| K1–Br1 | 3.337 | 1 | 0.064 | 1.54 | 1.80 |
| K5–Br8 | 3.342 | 1 | 0.066 | 1.50 | 1.84 |
| K5–Br3 | 3.342 | 1 | 0.067 | 1.50 | 1.84 |
| K1–Br8 | 3.358 | 1 | 0.063 | 1.51 | 1.85 |
| K3–Br7 | 3.360 | 1 | 0.062 | 1.51 | 1.85 |
| K5–Br5 | 3.392 | 1 | 0.058 | 1.53 | 1.87 |
| K1–Br4 | 3.394 | 1 | 0.058 | 1.53 | 1.87 |
| K1–Br1 | 3.401 | 1 | 0.056 | 1.53 | 1.87 |
| K4–Br1 | 3.403 | 1 | 0.059 | 1.53 | 1.87 |
| K5–Br3 | 3.460 | 1 | 0.052 | 1.56 | 1.90 |
| K2–Br2 | 3.513 | 1 | 0.044 | 1.58 | 1.93 |
| K4–Se3 | 3.349 | 1 | 0.070 | 1.51 | 1.84 |
| K1–Se2 | 3.357 | 1 | 0.068 | 1.51 | 1.85 |
| K1–Se2 | 3.394 | 1 | 0.063 | 1.53 | 1.87 |
| K4–Se3 | 3.436 | 1 | 0.059 | 1.55 | 1.89 |
| K4–Se2 | 3.674 | 1 | 0.039 | 1.62 | 2.06 |
| K2–Se1 | 3.804 | 1 | 0.029 | 1.67 | 2.13 |
| K4–Mn3 | 3.918 | 1 | 0.031 | 1.76 | 2.15 |
| K4–Mn3 | 3.925 | 1 | 0.032 | 1.77 | 2.16 |
| K4–Mn4 | 3.930 | 1 | 0.030 | 1.77 | 2.16 |
| K5–Mn5 | 3.973 | 1 | 0.030 | 1.75 | 2.22 |
| K1–Mn4 | 4.061 | 1 | 0.031 | 1.75 | 2.31 |
| K2–Mn1 | 4.082 | 1 | 0.027 | 1.80 | 2.29 |
| K5–Mn5 | 4.100 | 1 | 0.027 | 1.76 | 2.34 |
| K1–K1 | 4.212 | 1 | 0.013 | 2.11 | 2.11 |
| K2–K2 | 4.212 | 1 | 0.013 | 2.11 | 2.11 |
| K3–K3 | 4.212 | 1 | 0.016 | 2.11 | 2.11 |
| K4–K4 | 4.212 | 1 | 0.015 | 2.11 | 2.11 |
| K5–K5 | 4.212 | 1 | 0.011 | 2.11 | 2.11 |
| K2–K3 | 4.496 | 1 | 0.017 | 2.20 | 2.29 |

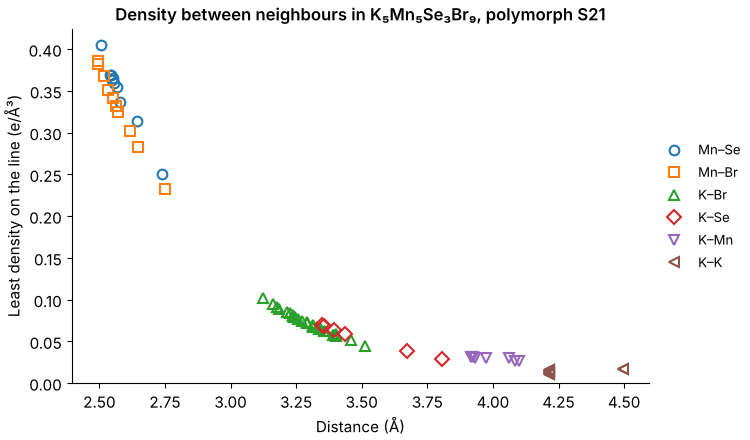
The least electron density on the straight line between each pair of neighbours, against their distance.

This is the density in e/Å³ along the densest contact of each pair of elements, against the share of the way from the first atom to the second.

| Share | Mn–Se, 2.50 Å | Mn–Br, 2.49 Å | K–Br, 3.12 Å | K–Se, 3.35 Å | K–Mn, 3.92 Å | K–K, 4.50 Å |
| --- | --- | --- | --- | --- | --- | --- |
| 0.15 | 16.1 | 16.2 | 4.1 | 3.8 | 2.96 | 2.12 |
| 0.20 | 7.51 | 7.64 | 2.58 | 2.16 | 1.28 | 0.718 |
| 0.25 | 3.08 | 3.14 | 1.3 | 0.99 | 0.473 | 0.218 |
| 0.30 | 1.31 | 1.32 | 0.593 | 0.419 | 0.169 | 0.0693 |
| 0.35 | 0.659 | 0.649 | 0.27 | 0.18 | 0.0672 | 0.0286 |
| 0.40 | 0.446 | 0.425 | 0.14 | 0.092 | 0.0368 | 0.0187 |
| 0.45 | 0.405 | 0.387 | 0.102 | 0.0701 | 0.0316 | 0.0167 |
| 0.50 | 0.443 | 0.439 | 0.117 | 0.0832 | 0.0362 | 0.0165 |
| 0.55 | 0.532 | 0.554 | 0.174 | 0.124 | 0.0464 | 0.0168 |
| 0.60 | 0.674 | 0.741 | 0.283 | 0.201 | 0.0624 | 0.0189 |
| 0.65 | 0.879 | 1.01 | 0.469 | 0.33 | 0.0901 | 0.029 |
| 0.70 | 1.2 | 1.39 | 0.772 | 0.541 | 0.148 | 0.07 |
| 0.75 | 2.03 | 2.14 | 1.23 | 0.878 | 0.32 | 0.219 |
| 0.80 | 5.52 | 5.18 | 2.14 | 1.6 | 1.01 | 0.72 |
| 0.85 | 22 | 21.2 | 7.06 | 5.46 | 4.01 | 2.12 |

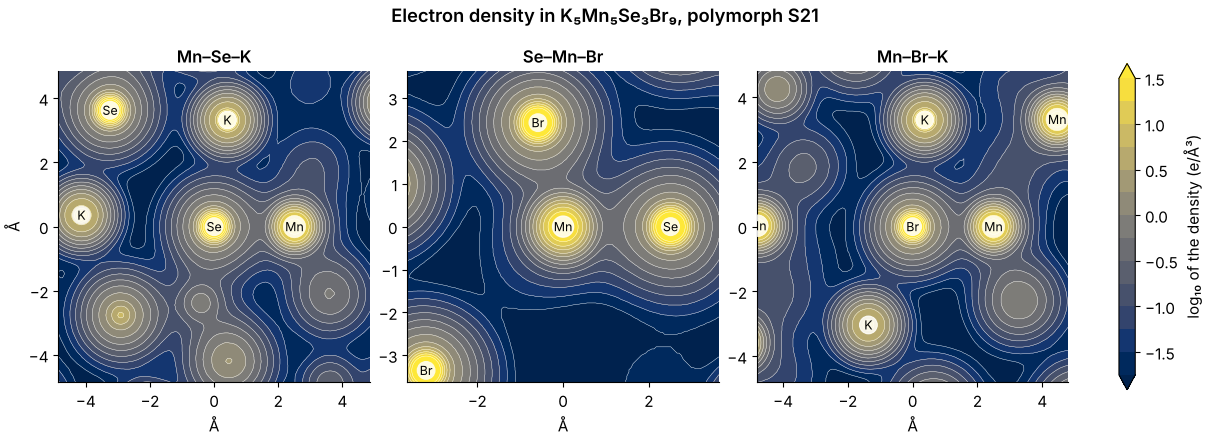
The density of all electrons in planes through Mn–Se–K, Se–Mn–Br and Mn–Br–K, with contours a quarter of a decade apart. Atoms within 0.35 Å of a plane are labelled.

The electron localisation function, ELF, is near 1 where electrons pair, 0.5 in a uniform gas, and near 0 between closed shells. It was found from the smooth valence orbitals, as the mean of the two spins', on a grid of 28×64×96 points, so it is only qualitative near a nucleus, and means nothing inside the cores. These are its values along the same lines.

| Share | Mn–Se | Mn–Br | K–Br | K–Se | K–Mn | K–K |
| --- | --- | --- | --- | --- | --- | --- |
| 0.25 | 0.56 | 0.59 | 0.85 | 0.84 | 0.76 | 0.55 |
| 0.30 | 0.32 | 0.33 | 0.75 | 0.69 | 0.40 | 0.11 |
| 0.35 | 0.16 | 0.14 | 0.40 | 0.30 | 0.07 | 0.01 |
| 0.40 | 0.19 | 0.14 | 0.09 | 0.05 | 0.02 | 0.01 |
| 0.45 | 0.38 | 0.32 | 0.04 | 0.03 | 0.02 | 0.01 |
| 0.50 | 0.60 | 0.55 | 0.13 | 0.14 | 0.04 | 0.01 |
| 0.55 | 0.75 | 0.73 | 0.49 | 0.49 | 0.07 | 0.01 |
| 0.60 | 0.84 | 0.83 | 0.76 | 0.74 | 0.10 | 0.01 |
| 0.65 | 0.86 | 0.86 | 0.85 | 0.83 | 0.10 | 0.01 |
| 0.70 | 0.85 | 0.85 | 0.88 | 0.86 | 0.10 | 0.12 |
| 0.75 | 0.81 | 0.82 | 0.88 | 0.87 | 0.13 | 0.56 |

| Pair | Mean ELF where the density is least |
| --- | --- |
| Mn–Se | 0.32 |
| Mn–Br | 0.25 |
| K–Br | 0.03 |
| K–Se | 0.03 |
| K–Mn | 0.02 |
| K–K | 0.01 |

Its maxima above 0.6 that lie over 0.45 Å from every nucleus mark bonding pairs, lone pairs, or the closed outer shell of an anion or a cation. One this close to a heavy atom can lie inside its core. In a void with almost no density the function is unreliable. Those over 0.5 Å beyond the nearest atom's covalent radius aren't listed. This is the highest beside each site.

| Nearest site | ELF | Fractional position | Distance (Å) | Next nearest | Its distance (Å) |
| --- | --- | --- | --- | --- | --- |
| Br2 | 0.91 | 0.714 0.438 0.448 | 0.80 | Mn3 | 2.86 |
| Se3 | 0.91 | 0.429 0.984 0.635 | 0.94 | K4 | 2.71 |
| Se2 | 0.91 | 0.107 0.672 0.760 | 0.94 | K1 | 2.61 |
| Br4 | 0.90 | 0.679 0.406 0.823 | 0.78 | K1 | 2.65 |
| Br7 | 0.90 | 0.321 0.891 0.198 | 0.84 | K5 | 2.53 |
| Br1 | 0.90 | 0.286 0.266 0.708 | 0.84 | K4 | 2.81 |
| Br3 | 0.90 | 0.071 0.984 0.323 | 0.79 | K5 | 2.76 |
| Br9 | 0.90 | 0.393 0.234 0.073 | 0.84 | K3 | 2.34 |
| Br5 | 0.90 | 0.286 0.578 0.292 | 0.84 | K5 | 2.56 |
| Br6 | 0.89 | 0.500 0.047 0.906 | 0.80 | K3 | 2.43 |
| Br8 | 0.89 | 0.929 0.656 0.542 | 0.81 | K1 | 2.54 |
| Se1 | 0.89 | 0.786 0.547 0.021 | 0.88 | Mn2 | 2.05 |
| K2 | 0.88 | 0.714 0.391 0.198 | 0.67 | Br5 | 3.02 |
| K4 | 0.88 | 0.821 0.125 0.750 | 0.70 | Br6 | 3.00 |
| K3 | 0.88 | 0.821 0.109 0.062 | 0.70 | Br9 | 2.88 |
| K5 | 0.88 | 0.643 0.766 0.312 | 0.68 | Br7 | 2.89 |
| K1 | 0.88 | 0.643 0.656 0.667 | 0.68 | Br8 | 2.99 |
| Mn1 | 0.72 | 0.071 0.703 0.115 | 0.46 | Se1 | 2.35 |
| Mn2 | 0.72 | 0.143 0.516 0.948 | 0.46 | Se1 | 2.52 |
| Mn3 | 0.72 | 0.179 0.250 0.531 | 0.45 | Br2 | 2.27 |
| Mn4 | 0.72 | 0.536 0.797 0.854 | 0.47 | Br6 | 2.40 |
| Mn5 | 0.72 | 0.000 0.938 0.479 | 0.46 | Br3 | 2.23 |

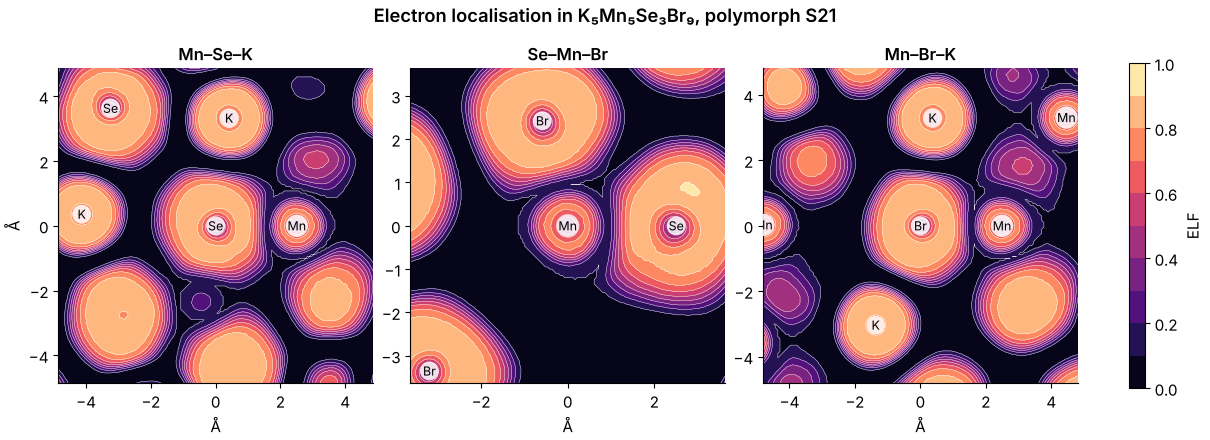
The electron localisation function of the valence electrons in planes through Mn–Se–K, Se–Mn–Br and Mn–Br–K. Atoms within 0.35 Å of a plane are labelled, and values inside their cores mean nothing. Any specks or ragged edges where the density is low are numerical noise.

VASP averages an electron's electrostatic energy in the smooth density over a small sphere round each nucleus. Between atoms of one element, a lower energy tends to bind the core electrons more tightly. It isn't a core level, which also feels exchange and correlation, and the true shape of the atom's own shells inside its sphere. So calculated core levels can split by more or less. These are VASP's values in eV, with the atoms in order of atomic number.

```
 average (electrostatic) potential at core
       1 -84.2062       2 -84.3627       3 -83.9683       4 -84.3088       5 -84.2561
       6 -97.3250       7 -97.2886       8 -97.5400       9 -96.9845      10 -97.1819
      11 -59.7128      12 -59.3848      13 -59.7263      14 -68.2005      15 -68.8310
      16 -67.9302      17 -68.2030      18 -68.2223      19 -68.2221      20 -67.9220
      21 -68.1399      22 -67.9500
```

| Site | Energy at the core (eV) | Below the element's mean (eV) | Madelung potential of the Bader charges (V) | Of the nominal charges (V) |
| --- | --- | --- | --- | --- |
| K1 | -84.206 | -0.01 | -6.96 | -9.57 |
| K2 | -84.363 | +0.14 | -6.65 | -8.06 |
| K3 | -83.968 | -0.25 | -6.75 | -8.20 |
| K4 | -84.309 | +0.09 | -5.81 | -7.81 |
| K5 | -84.256 | +0.04 | -6.65 | -7.85 |
| Mn1 | -97.325 | +0.06 | -10.07 | -15.65 |
| Mn2 | -97.289 | +0.02 | -10.54 | -16.08 |
| Mn3 | -97.540 | +0.28 | -9.73 | -15.16 |
| Mn4 | -96.984 | -0.28 | -9.47 | -16.13 |
| Mn5 | -97.182 | -0.08 | -10.00 | -16.17 |
| Se1 | -59.713 | +0.10 | +11.88 | +20.16 |
| Se2 | -59.385 | -0.22 | +11.13 | +17.51 |
| Se3 | -59.726 | +0.12 | +11.79 | +18.75 |
| Br1 | -68.201 | +0.02 | +5.82 | +7.65 |
| Br2 | -68.831 | +0.65 | +6.31 | +9.79 |
| Br3 | -67.930 | -0.25 | +5.87 | +8.40 |
| Br4 | -68.203 | +0.02 | +5.68 | +7.90 |
| Br5 | -68.222 | +0.04 | +5.92 | +8.27 |
| Br6 | -68.222 | +0.04 | +6.62 | +8.97 |
| Br7 | -67.922 | -0.26 | +5.79 | +8.44 |
| Br8 | -68.140 | -0.04 | +6.01 | +7.89 |
| Br9 | -67.950 | -0.23 | +5.97 | +7.91 |

The Madelung potentials are Ewald sums over point charges at the other nuclei. A higher one binds electrons more tightly, but it leaves out the atom's own charge and the shapes of its neighbours, so it need not follow small shifts. Their energy, E = ½ Σ qV, is -3.89 eV per atom with the Bader charges and -8.82 with the nominal ones.

## Thermal expansion and heat capacity of polymorph S21

The phonons here are calculated in the learned interatomic potential that was used for the structure search.

A harmonic crystal doesn't expand. A real one does because its frequencies change with strain, so that straining it can lower the phonons' free energy at the cost of some elastic energy. Two routes are taken. The first expands to first order about the static structure, which gives every direction. The second finds the least of the free energy over several volumes, which also gives the bulk modulus against temperature, but it keeps the static shape of the cell at each volume. Neither includes the change of frequency that the phonons' own amplitudes bring.

### Polymorph S21

The structure (P1, 22 atoms) was taken from DFT and relaxed again in the learned potential, since phonons need a structure at rest in the forces that are used. Its volume went from 29.956 to 30.008 Å³ per atom, a change of 0.2%, and the furthest that an atom moved within the cell was 0.060 Å. The conventional cell is then a = 4.175, b = 10.338 and c = 15.901 Å, with α = 77.6°, β = 89.8° and γ = 80.3°.

The force constants come from moving each of the 22 atoms of the primitive cell by ±0.02 Å along three axes, in a supercell of 1452 atoms whose shortest repeat is 37.0 Å. On a mesh of 20×8×6 wave vectors, which avoids Γ, the frequencies reach 7.53 THz and average 3.47 THz. The lowest is 0.13 THz, so none is imaginary.

The mesh's modes are spread as follows, per atom of the crystal. Each mode is divided among the elements by their shares of its kinetic energy.

| Frequency (THz) | All | K | Mn | Se | Br |
| --- | --- | --- | --- | --- | --- |
| 0.00 to 0.25 | 0.0010 | 0.0001 | 0.0002 | 0.0002 | 0.0005 |
| 0.25 to 0.50 | 0.0104 | 0.0014 | 0.0020 | 0.0017 | 0.0053 |
| 0.50 to 0.75 | 0.0381 | 0.0047 | 0.0073 | 0.0069 | 0.0192 |
| 0.75 to 1.00 | 0.0720 | 0.0094 | 0.0128 | 0.0125 | 0.0373 |
| 1.00 to 1.25 | 0.1304 | 0.0191 | 0.0205 | 0.0166 | 0.0742 |
| 1.25 to 1.51 | 0.1859 | 0.0253 | 0.0302 | 0.0208 | 0.1097 |
| 1.51 to 1.76 | 0.1979 | 0.0272 | 0.0317 | 0.0191 | 0.1199 |
| 1.76 to 2.01 | 0.1776 | 0.0256 | 0.0284 | 0.0172 | 0.1064 |
| 2.01 to 2.26 | 0.1693 | 0.0251 | 0.0260 | 0.0166 | 0.1017 |
| 2.26 to 2.51 | 0.1687 | 0.0252 | 0.0251 | 0.0180 | 0.1004 |
| 2.51 to 2.76 | 0.1643 | 0.0365 | 0.0210 | 0.0200 | 0.0868 |
| 2.76 to 3.01 | 0.1534 | 0.0460 | 0.0166 | 0.0232 | 0.0675 |
| 3.01 to 3.26 | 0.1029 | 0.0501 | 0.0059 | 0.0087 | 0.0382 |
| 3.26 to 3.51 | 0.1295 | 0.0791 | 0.0048 | 0.0092 | 0.0364 |
| 3.51 to 3.76 | 0.1196 | 0.0634 | 0.0072 | 0.0119 | 0.0371 |
| 3.76 to 4.01 | 0.1356 | 0.0905 | 0.0062 | 0.0070 | 0.0319 |
| 4.01 to 4.27 | 0.1328 | 0.0606 | 0.0141 | 0.0130 | 0.0450 |
| 4.27 to 4.52 | 0.0997 | 0.0417 | 0.0109 | 0.0146 | 0.0325 |
| 4.52 to 4.77 | 0.0755 | 0.0105 | 0.0102 | 0.0206 | 0.0341 |
| 4.77 to 5.02 | 0.0847 | 0.0240 | 0.0096 | 0.0226 | 0.0284 |
| 5.02 to 5.27 | 0.0599 | 0.0069 | 0.0267 | 0.0099 | 0.0164 |
| 5.27 to 5.52 | 0.0472 | 0.0025 | 0.0263 | 0.0105 | 0.0079 |
| 5.52 to 5.77 | 0.0459 | 0.0016 | 0.0224 | 0.0112 | 0.0106 |
| 5.77 to 6.02 | 0.0443 | 0.0006 | 0.0267 | 0.0037 | 0.0133 |
| 6.02 to 6.27 | 0.0590 | 0.0008 | 0.0359 | 0.0089 | 0.0134 |
| 6.27 to 6.52 | 0.1098 | 0.0010 | 0.0669 | 0.0270 | 0.0149 |
| 6.52 to 6.78 | 0.0744 | 0.0008 | 0.0450 | 0.0173 | 0.0114 |
| 6.78 to 7.03 | 0.1014 | 0.0008 | 0.0681 | 0.0186 | 0.0140 |
| 7.03 to 7.28 | 0.0693 | 0.0007 | 0.0468 | 0.0132 | 0.0086 |
| 7.28 to 7.53 | 0.0396 | 0.0005 | 0.0264 | 0.0086 | 0.0042 |

#### Heat capacity and entropy

With x = hν/kT, a mode adds k·x²eˣ/(eˣ − 1)² to the heat capacity, k[x/(eˣ − 1) − ln(1 − e⁻ˣ)] to the entropy, and hν/2 + kT ln(1 − e⁻ˣ) to the free energy. These are averaged over the mesh, and given per atom. The mean square frequency is 15.48 THz², which corresponds to a Debye temperature of (h/k)·√(5⟨ν²⟩/3) = 244 K.

| T (K) | Free energy (meV) | Energy (meV) | Entropy (k) | Cv (k) | Cv (J/(g K)) |
| --- | --- | --- | --- | --- | --- |
| 0 | 21.52 | 21.52 | 0.0000 | 0.0000 | 0.0000 |
| 30 | 21.18 | 22.28 | 0.4244 | 0.8169 | 0.1048 |
| 40 | 20.69 | 23.14 | 0.7093 | 1.1720 | 0.1503 |
| 50 | 19.95 | 24.28 | 1.0042 | 1.4730 | 0.1889 |
| 75 | 17.01 | 28.08 | 1.7128 | 2.0134 | 0.2582 |
| 100 | 12.63 | 32.80 | 2.3402 | 2.3365 | 0.2997 |
| 125 | 6.99 | 38.06 | 2.8844 | 2.5326 | 0.3248 |
| 150 | 0.26 | 43.66 | 3.3579 | 2.6565 | 0.3407 |
| 200 | −15.97 | 55.44 | 4.1435 | 2.7948 | 0.3584 |
| 250 | −35.23 | 67.65 | 4.7755 | 2.8648 | 0.3674 |
| 300 | −56.97 | 80.08 | 5.3016 | 2.9046 | 0.3725 |
| 350 | −80.81 | 92.66 | 5.7514 | 2.9292 | 0.3757 |
| 400 | −106.45 | 105.32 | 6.1436 | 2.9455 | 0.3778 |
| 450 | −133.69 | 118.03 | 6.4913 | 2.9567 | 0.3792 |
| 500 | −162.34 | 130.79 | 6.8032 | 2.9648 | 0.3802 |
| 600 | −223.37 | 156.39 | 7.3448 | 2.9755 | 0.3816 |
| 700 | −288.69 | 182.06 | 7.8040 | 2.9819 | 0.3824 |
| 800 | −357.69 | 207.77 | 8.2025 | 2.9861 | 0.3830 |
| 900 | −429.92 | 233.52 | 8.5544 | 2.9890 | 0.3834 |
| 1000 | −505.02 | 259.29 | 8.8694 | 2.9911 | 0.3836 |

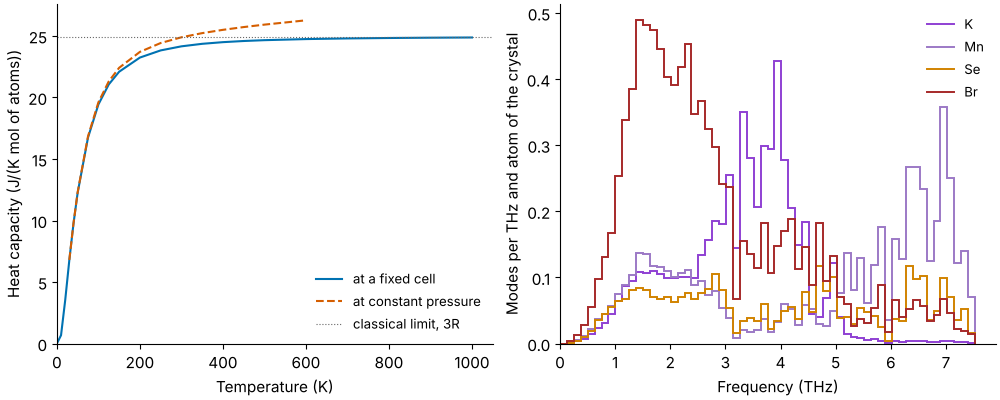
The lattice's heat capacity in S21 (left), and the density of the phonons from which it comes, divided among the elements by their shares of each mode's kinetic energy (right). The curve at constant pressure ends before the strain from warming passes 1.7% in the mean or 3% in one direction.

#### Stiffness

The cell was strained by ±0.6% in each of the six Voigt directions, with shears as engineering strains, and its atoms were relaxed each time. x, y and z are the Cartesian axes in which the conventional cell's unit vectors are a = (1.000, 0.000, 0.000), b = (0.169, 0.986, 0.000), c = (0.004, 0.217, 0.976). Stresses are in GPa, and positive in tension.

| Strain | xx | yy | zz | yz | xz | xy | Energy (meV/atom) | Largest shift (Å) |
| --- | --- | --- | --- | --- | --- | --- | --- | --- |
| +xx | 0.215 | 0.063 | 0.076 | 0.006 | −0.005 | 0.006 | 0.124 | 0.019 |
| −xx | −0.218 | −0.065 | −0.077 | −0.007 | 0.006 | −0.007 | 0.125 | 0.020 |
| +yy | 0.062 | 0.132 | 0.077 | 0.003 | 0.000 | 0.003 | 0.078 | 0.024 |
| −yy | −0.066 | −0.139 | −0.080 | −0.001 | 0.000 | −0.002 | 0.080 | 0.023 |
| +zz | 0.075 | 0.077 | 0.168 | 0.004 | −0.001 | 0.002 | 0.098 | 0.017 |
| −zz | −0.079 | −0.080 | −0.175 | −0.004 | 0.001 | −0.003 | 0.101 | 0.017 |
| +yz | 0.006 | 0.001 | 0.003 | 0.042 | 0.002 | −0.001 | 0.027 | 0.018 |
| −yz | −0.007 | −0.003 | −0.004 | −0.040 | −0.002 | 0.001 | 0.026 | 0.022 |
| +xz | −0.006 | −0.001 | −0.002 | 0.001 | 0.061 | 0.014 | 0.037 | 0.017 |
| −xz | 0.005 | −0.001 | 0.001 | −0.002 | −0.061 | −0.013 | 0.037 | 0.017 |
| +xy | 0.006 | 0.002 | 0.002 | −0.001 | 0.014 | 0.059 | 0.036 | 0.015 |
| −xy | −0.006 | −0.003 | −0.003 | 0.001 | −0.014 | −0.059 | 0.036 | 0.015 |

Each column of the stiffness is the difference between two such stresses over 0.012. So C₁₁ = (0.215 − (−0.218))/0.012 = 36.0 GPa. Making the matrix symmetric and giving it the relaxed structure's symmetry changes no entry by more than 0.1 GPa.

| C (GPa) | xx | yy | zz | yz | xz | xy |
| --- | --- | --- | --- | --- | --- | --- |
| xx | 36.0 | 10.6 | 12.8 | 1.0 | −0.9 | 1.1 |
| yy | 10.6 | 22.5 | 13.1 | 0.3 | 0.0 | 0.4 |
| zz | 12.8 | 13.1 | 28.6 | 0.6 | −0.2 | 0.4 |
| yz | 1.0 | 0.3 | 0.6 | 6.8 | 0.3 | −0.1 |
| xz | −0.9 | 0.0 | −0.2 | 0.3 | 10.1 | 2.3 |
| xy | 1.1 | 0.4 | 0.4 | −0.1 | 2.3 | 9.8 |

Its least eigenvalue is 6.7 GPa, so it resists every strain. Its inverse is the compliance S, and one over the sum of S's upper left nine entries is the static bulk modulus under even pressure, 17.1 GPa.

#### Grüneisen parameters

The force constants were calculated again in each of the twelve strained cells. A mode with eigenvector e and angular frequency ω then has γᵢ = −⟨e|∂D/∂εᵢ|e⟩/(2ω²) = −∂ln ω/∂εᵢ, where D is the dynamical matrix, and its volume parameter is the mean of γ along x, y and z. The optical modes at Γ are these. Modes within 0.005 THz share their mean. No separate long-range electric term is added to the phonons, so the splitting of longitudinal from transverse optical modes is missing at Γ and rough near it.

| Mode | THz | Mostly | γ xx | γ yy | γ zz | γ volume |
| --- | --- | --- | --- | --- | --- | --- |
| 4 | 0.71 | Br 49% | 2.15 | 3.58 | 2.64 | 2.79 |
| 5 | 0.83 | Br 58% | 1.92 | 1.62 | 2.16 | 1.90 |
| 6 | 0.97 | Br 44% | −0.44 | 4.52 | −0.82 | 1.09 |
| 7 | 1.01 | Br 57% | 0.15 | 1.32 | 1.29 | 0.92 |
| 8 | 1.08 | Br 50% | −1.55 | 0.54 | 1.95 | 0.31 |
| 9 | 1.14 | Br 68% | −0.57 | 0.99 | 1.08 | 0.50 |
| 10 | 1.19 | Br 52% | −0.42 | 2.00 | 0.84 | 0.81 |
| 11 | 1.31 | Br 58% | −0.25 | 1.79 | 1.17 | 0.90 |
| 12 | 1.37 | Br 57% | 2.11 | 1.77 | 3.14 | 2.34 |
| 13 | 1.53 | Br 75% | 0.97 | 1.97 | 2.23 | 1.72 |
| 14 | 1.57 | Br 53% | 0.62 | 1.11 | 2.00 | 1.24 |
| 15 | 1.58 | Br 65% | 0.65 | 0.88 | 2.40 | 1.31 |
| 16 | 1.64 | Br 54% | 0.43 | 1.43 | 1.95 | 1.27 |
| 17 | 1.72 | Br 60% | 0.14 | 1.44 | 0.79 | 0.79 |
| 18 | 1.75 | Br 62% | 0.86 | 1.02 | 1.48 | 1.12 |
| 19 | 1.76 | Br 66% | 0.78 | 1.92 | 1.41 | 1.37 |
| 20 | 1.88 | Br 57% | 0.60 | 0.92 | 1.25 | 0.92 |
| 21 | 1.94 | Br 58% | 0.66 | 0.84 | 2.06 | 1.19 |
| 22 | 2.01 | Br 52% | 0.40 | 1.03 | 1.26 | 0.90 |
| 23 | 2.07 | Br 51% | 1.26 | 1.23 | 1.34 | 1.28 |
| 24 | 2.10 | Br 67% | 0.98 | 1.30 | 1.89 | 1.39 |
| 25 | 2.26 | Br 41% | 0.21 | 0.77 | 0.46 | 0.48 |
| 26 | 2.35 | Br 70% | 1.02 | 1.32 | 1.43 | 1.26 |
| 27 | 2.38 | Br 59% | 0.22 | 0.77 | 0.49 | 0.50 |
| 28 | 2.51 | Br 62% | 0.91 | 1.12 | 1.18 | 1.07 |
| 29 | 2.63 | K 52% | 1.89 | 1.50 | 1.97 | 1.79 |
| 30 | 2.79 | Br 66% | 1.11 | 1.14 | 1.04 | 1.10 |
| 31 | 2.81 | K 72% | 3.33 | 3.33 | 3.30 | 3.32 |
| 32 | 2.91 | Br 50% | 1.93 | 1.72 | 2.00 | 1.88 |
| 33 | 3.03 | K 68% | 2.42 | 2.04 | 3.58 | 2.68 |
| 34 | 3.08 | Br 50% | 1.83 | 2.22 | 1.81 | 1.95 |
| 35 | 3.22 | K 57% | 1.56 | 1.90 | 1.79 | 1.75 |
| 36 | 3.27 | K 64% | 1.98 | 1.96 | 2.06 | 2.00 |
| 37 | 3.35 | K 69% | 2.07 | 2.45 | 2.72 | 2.41 |
| 38 | 3.43 | K 47% | 1.57 | 2.43 | 1.79 | 1.93 |
| 39 | 3.53 | K 49% | 1.39 | 1.48 | 2.40 | 1.76 |
| 40 | 3.64 | K 61% | 2.33 | 2.03 | 2.75 | 2.37 |
| 41 | 3.74 | K 55% | 1.47 | 1.36 | 2.09 | 1.64 |
| 42 | 3.81 | K 60% | 1.96 | 1.86 | 2.96 | 2.26 |
| 43 | 3.91 | K 49% | 1.07 | 1.13 | 1.78 | 1.33 |
| 44 | 3.95 | K 50% | 2.08 | 1.47 | 1.91 | 1.82 |
| 45 | 4.07 | Br 43% | 1.73 | 0.94 | 1.25 | 1.31 |
| 46 | 4.14 | Br 42% | 1.61 | 1.39 | 1.28 | 1.43 |
| 47 | 4.20 | K 44% | 1.75 | 1.24 | 1.50 | 1.50 |
| 48 | 4.48 | Br 31% | 1.14 | 1.17 | 0.82 | 1.04 |
| 49 | 4.60 | K 56% | 1.61 | 0.63 | 1.43 | 1.23 |
| 50 | 4.71 | Br 50% | 1.31 | 0.55 | 0.67 | 0.85 |
| 51 | 4.75 | K 46% | 0.67 | 1.15 | 1.21 | 1.01 |
| 52 | 4.82 | Br 32% | 0.28 | 0.73 | 0.54 | 0.52 |
| 53 | 5.14 | Mn 54% | 0.28 | 0.54 | 0.01 | 0.28 |
| 54 | 5.51 | Mn 56% | −0.31 | 0.35 | 0.52 | 0.19 |
| 55 | 5.66 | Mn 58% | 0.77 | 0.29 | 1.20 | 0.75 |
| 56 | 5.69 | Mn 54% | −0.10 | 0.08 | 0.52 | 0.17 |
| 57 | 6.08 | Mn 60% | 0.45 | 0.43 | 0.16 | 0.35 |
| 58 | 6.29 | Mn 55% | 1.13 | 0.61 | 0.71 | 0.81 |
| 59 | 6.38 | Mn 55% | 1.34 | 0.41 | 0.50 | 0.75 |
| 60 | 6.44 | Mn 62% | 0.44 | 0.30 | 0.39 | 0.38 |
| 61 | 6.81 | Mn 61% | 0.46 | 0.29 | 0.50 | 0.42 |
| 62 | 6.88 | Mn 69% | 1.11 | 0.38 | 0.32 | 0.60 |
| 63 | 7.02 | Mn 61% | 0.56 | 0.54 | 0.25 | 0.45 |
| 64 | 7.08 | Mn 72% | 0.63 | 0.24 | 0.29 | 0.39 |
| 65 | 7.17 | Mn 66% | 0.72 | 0.11 | 0.35 | 0.39 |
| 66 | 7.53 | Mn 71% | 0.76 | 0.30 | 0.29 | 0.45 |

Over the whole mesh, with the branches numbered by frequency at each wave vector:

| Branch | Range (THz) | Mean γ | Its standard deviation | Heat capacity at 300 K (k) | Mostly |
| --- | --- | --- | --- | --- | --- |
| 1 | 0.13 to 1.23 | 0.79 | 0.62 | 0.998 | Br 54% |
| 2 | 0.14 to 1.27 | 0.83 | 0.50 | 0.998 | Br 56% |
| 3 | 0.27 to 1.34 | 0.96 | 0.61 | 0.998 | Br 55% |
| 4 | 0.61 to 1.43 | 0.99 | 0.50 | 0.997 | Br 53% |
| 5 | 0.73 to 1.47 | 0.95 | 0.41 | 0.997 | Br 54% |
| 6 | 0.87 to 1.51 | 0.96 | 0.41 | 0.997 | Br 53% |
| 7 | 0.94 to 1.54 | 0.93 | 0.40 | 0.996 | Br 55% |
| 8 | 1.01 to 1.57 | 1.02 | 0.32 | 0.996 | Br 58% |
| 9 | 1.10 to 1.66 | 0.97 | 0.33 | 0.996 | Br 59% |
| 10 | 1.17 to 1.71 | 0.90 | 0.30 | 0.995 | Br 60% |
| 11 | 1.20 to 1.75 | 0.92 | 0.26 | 0.995 | Br 60% |
| 12 | 1.32 to 1.82 | 1.15 | 0.33 | 0.995 | Br 60% |
| 13 | 1.40 to 1.85 | 1.22 | 0.26 | 0.994 | Br 63% |
| 14 | 1.50 to 1.93 | 1.10 | 0.19 | 0.994 | Br 61% |
| 15 | 1.56 to 1.99 | 1.07 | 0.23 | 0.993 | Br 61% |
| 16 | 1.62 to 2.04 | 1.14 | 0.26 | 0.993 | Br 61% |
| 17 | 1.66 to 2.10 | 1.09 | 0.23 | 0.992 | Br 61% |
| 18 | 1.70 to 2.15 | 1.13 | 0.24 | 0.992 | Br 62% |
| 19 | 1.77 to 2.23 | 1.24 | 0.26 | 0.991 | Br 63% |
| 20 | 1.87 to 2.28 | 1.17 | 0.25 | 0.990 | Br 64% |
| 21 | 1.93 to 2.34 | 1.06 | 0.26 | 0.990 | Br 61% |
| 22 | 1.97 to 2.40 | 1.08 | 0.21 | 0.989 | Br 61% |
| 23 | 2.07 to 2.47 | 1.02 | 0.19 | 0.989 | Br 59% |
| 24 | 2.11 to 2.53 | 1.09 | 0.21 | 0.988 | Br 59% |
| 25 | 2.23 to 2.57 | 1.01 | 0.23 | 0.987 | Br 56% |
| 26 | 2.29 to 2.64 | 1.06 | 0.25 | 0.987 | Br 55% |
| 27 | 2.35 to 2.68 | 1.10 | 0.27 | 0.986 | Br 53% |
| 28 | 2.42 to 2.76 | 1.21 | 0.23 | 0.985 | Br 51% |
| 29 | 2.55 to 2.84 | 1.31 | 0.29 | 0.984 | Br 47% |
| 30 | 2.66 to 2.87 | 1.26 | 0.26 | 0.984 | Br 49% |
| 31 | 2.80 to 2.93 | 1.65 | 0.64 | 0.983 | Br 42% |
| 32 | 2.87 to 2.99 | 1.71 | 0.31 | 0.982 | Br 44% |
| 33 | 2.96 to 3.10 | 1.87 | 0.48 | 0.981 | K 40% |
| 34 | 3.03 to 3.17 | 2.03 | 0.36 | 0.980 | K 46% |
| 35 | 3.20 to 3.34 | 2.31 | 0.21 | 0.978 | K 62% |
| 36 | 3.27 to 3.43 | 2.22 | 0.22 | 0.977 | K 62% |
| 37 | 3.34 to 3.51 | 2.52 | 0.37 | 0.975 | K 66% |
| 38 | 3.41 to 3.65 | 1.76 | 0.28 | 0.974 | K 49% |
| 39 | 3.52 to 3.72 | 1.72 | 0.49 | 0.972 | K 52% |
| 40 | 3.62 to 3.81 | 1.85 | 0.36 | 0.971 | K 57% |
| 41 | 3.72 to 3.97 | 1.94 | 0.26 | 0.969 | K 69% |
| 42 | 3.81 to 4.02 | 2.02 | 0.20 | 0.968 | K 70% |
| 43 | 3.89 to 4.05 | 1.99 | 0.18 | 0.967 | K 65% |
| 44 | 3.95 to 4.15 | 1.62 | 0.16 | 0.966 | K 52% |
| 45 | 4.07 to 4.27 | 1.47 | 0.22 | 0.964 | K 43% |
| 46 | 4.13 to 4.37 | 1.37 | 0.11 | 0.963 | K 44% |
| 47 | 4.20 to 4.52 | 1.37 | 0.13 | 0.961 | K 46% |
| 48 | 4.36 to 4.58 | 0.88 | 0.42 | 0.958 | Br 36% |
| 49 | 4.44 to 4.75 | 0.99 | 0.27 | 0.957 | Br 41% |
| 50 | 4.67 to 4.95 | 0.71 | 0.07 | 0.952 | Br 43% |
| 51 | 4.70 to 5.05 | 0.76 | 0.13 | 0.951 | Br 34% |
| 52 | 4.81 to 5.06 | 0.80 | 0.12 | 0.949 | K 38% |
| 53 | 5.09 to 5.25 | 0.24 | 0.06 | 0.945 | Mn 54% |
| 54 | 5.33 to 5.52 | 0.14 | 0.09 | 0.940 | Mn 57% |
| 55 | 5.51 to 5.79 | 0.38 | 0.18 | 0.935 | Mn 48% |
| 56 | 5.69 to 5.95 | 0.41 | 0.16 | 0.930 | Mn 60% |
| 57 | 6.01 to 6.21 | 0.49 | 0.07 | 0.924 | Mn 60% |
| 58 | 6.24 to 6.36 | 0.65 | 0.05 | 0.920 | Mn 59% |
| 59 | 6.32 to 6.52 | 0.71 | 0.04 | 0.917 | Mn 63% |
| 60 | 6.37 to 6.68 | 0.57 | 0.07 | 0.914 | Mn 61% |
| 61 | 6.50 to 6.84 | 0.58 | 0.07 | 0.911 | Mn 61% |
| 62 | 6.56 to 6.99 | 0.58 | 0.10 | 0.908 | Mn 61% |
| 63 | 6.84 to 7.08 | 0.47 | 0.07 | 0.903 | Mn 68% |
| 64 | 6.93 to 7.22 | 0.49 | 0.09 | 0.901 | Mn 67% |
| 65 | 6.97 to 7.43 | 0.42 | 0.05 | 0.898 | Mn 69% |
| 66 | 7.07 to 7.53 | 0.43 | 0.03 | 0.893 | Mn 67% |

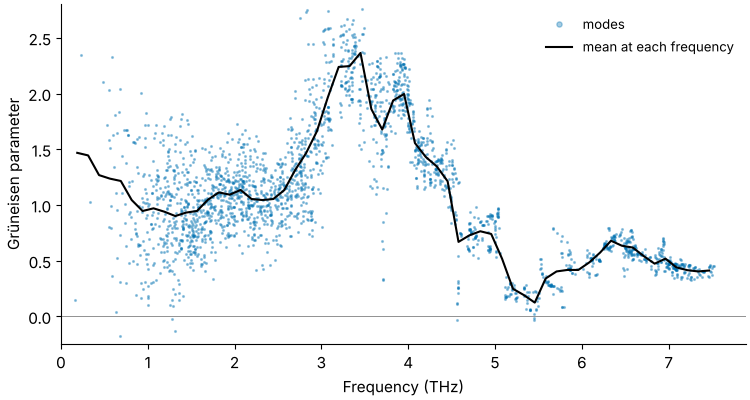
The volume Grüneisen parameters of 2,500 modes of S21 picked at random from the mesh, of which 10 lie outside the plot. A positive one softens as the crystal swells. Modes with a negative one hold 0.4% of the heat capacity at 300 K.

#### Expansion to first order

Warming at a fixed cell builds up a thermal pressure, positive in compression, whose slope with temperature is Σ c·γᵢ/V over the modes, where c is a mode's heat capacity. Letting the cell yield turns that into α = S·Σ c·γ/V. At 300 K, Cv = 2.9046 k per atom and V = 30.008 Å³ per atom, so Cv/V = 1.3364 MPa/K.

| Direction | γ, weighted by heat capacity | Thermal pressure's slope (MPa/K) | α (10⁻⁶/K) |
| --- | --- | --- | --- |
| xx | 1.071 | 1.431 | 18.15 |
| yy | 1.097 | 1.466 | 38.67 |
| zz | 1.212 | 1.620 | 31.47 |
| yz | −0.049 | −0.065 | −17.21 |
| xz | −0.007 | −0.009 | 4.48 |
| xy | −0.049 | −0.065 | −12.82 |

The first three add up to a volume coefficient of 88.3×10⁻⁶/K, and the shears are engineering strains. The tensor's principal values are 16.3, 26.0, 46.0×10⁻⁶/K. Zero-point motion alone swells the static cell by 0.67% in volume. The heat capacity at constant pressure adds T·V·α·C·α, which is 0.0884 k per atom at 300 K.

| T (K) | γ = αBV/Cv | α along a (10⁻⁶/K) | along b | along c | α volume | Volume over the static one (%) | Cp (J/(K mol of atoms)) |
| --- | --- | --- | --- | --- | --- | --- | --- |
| 30 | 1.183 | 3.39 | 13.16 | 5.25 | 26.02 | 0.698 | 6.799 |
| 40 | 1.213 | 5.83 | 17.98 | 9.56 | 38.29 | 0.730 | 9.764 |
| 50 | 1.222 | 8.00 | 21.81 | 13.33 | 48.46 | 0.774 | 12.285 |
| 75 | 1.203 | 11.90 | 27.92 | 19.64 | 65.21 | 0.918 | 16.841 |
| 100 | 1.179 | 14.18 | 31.09 | 23.00 | 74.18 | 1.093 | 19.601 |
| 125 | 1.162 | 15.56 | 32.87 | 24.88 | 79.27 | 1.286 | 21.305 |
| 150 | 1.151 | 16.42 | 33.93 | 26.02 | 82.36 | 1.488 | 22.408 |
| 200 | 1.139 | 17.38 | 35.08 | 27.23 | 85.71 | 1.909 | 23.700 |
| 250 | 1.132 | 17.87 | 35.64 | 27.83 | 87.36 | 2.342 | 24.419 |
| 300 | 1.129 | 18.14 | 35.95 | 28.17 | 88.29 | 2.782 | 24.885 |
| 350 | 1.127 | 18.32 | 36.15 | 28.37 | 88.86 | 3.225 | 25.223 |
| 400 | 1.125 | 18.43 | 36.27 | 28.51 | 89.24 | 3.670 | 25.490 |
| 450 | 1.124 | 18.51 | 36.36 | 28.60 | 89.50 | 4.117 | 25.716 |
| 500 | 1.123 | 18.56 | 36.42 | 28.66 | 89.68 | 4.565 | 25.914 |
| 600 | 1.122 | 18.64 | 36.50 | 28.75 | 89.93 | 5.463 | 26.263 |

Under 30 K the mesh is too coarse for the few modes that count. By 700 K the strain from warming has passed 1.7% in the mean or 3% in one direction, and a theory of first order gives no value.

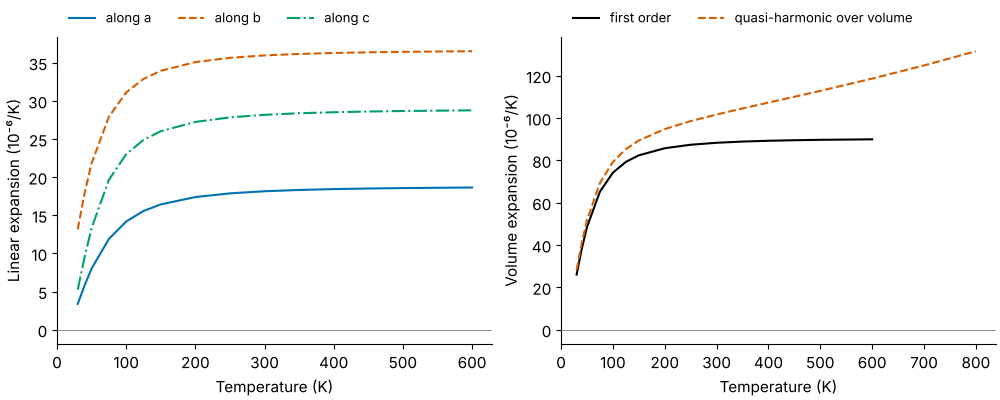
The coefficients of thermal expansion of S21, along the conventional cell's axes to first order (left) and of its volume (right). The first-order curves end before the strain from warming passes 1.7% in the mean or 3% in one direction. The quasi-harmonic curve ends where its least free energy leaves the volumes in the fit, or at 1,000 K.

#### The quasi-harmonic approximation over volume

At each of these volumes the cell's shape and the atoms were relaxed in the static potential, and the phonons were calculated again. Energies are in meV per atom, the static one being measured from the static minimum.

| Change (%) | Volume (Å³/atom) | Static energy | Static pressure (GPa) | Lowest mode (THz) | Mean (THz) | Phonons' free energy at 0 K | 300 K | 600 K | 900 K | In the fit |
| --- | --- | --- | --- | --- | --- | --- | --- | --- | --- | --- |
| −3.5 | 28.958 | 2.13 | 0.676 | 0.13 | 3.598 | 22.32 | −53.75 | −217.03 | −420.46 | yes |
| −2.0 | 29.408 | 0.67 | 0.367 | 0.13 | 3.541 | 21.96 | −55.15 | −219.79 | −424.57 | yes |
| −1.0 | 29.708 | 0.16 | 0.177 | 0.13 | 3.504 | 21.74 | −56.05 | −221.55 | −427.20 | yes |
| 0.0 | 30.008 | 0.00 | 0.000 | 0.13 | 3.469 | 21.52 | −56.97 | −223.36 | −429.92 | yes |
| 1.0 | 30.308 | 0.16 | −0.165 | 0.13 | 3.435 | 21.31 | −57.86 | −225.11 | −432.52 | yes |
| 2.0 | 30.608 | 0.61 | −0.319 | 0.12 | 3.401 | 21.10 | −58.76 | −226.89 | −435.19 | yes |
| 3.5 | 31.058 | 1.81 | −0.528 | 0.12 | 3.353 | 20.80 | −60.08 | −229.48 | −439.06 | yes |
| 5.0 | 31.508 | 3.55 | −0.712 | 0.12 | 3.308 | 20.52 | −61.38 | −232.04 | −442.89 | yes |
| 7.0 | 32.108 | 6.62 | −0.926 | 0.12 | 3.254 | 20.19 | −62.93 | −235.10 | −447.46 | yes |
| 9.5 | 32.859 | 11.54 | −1.169 | 0.12 | 3.184 | 19.75 | −65.11 | −239.39 | −453.88 | yes |

The static energy is fitted by a third-order Birch–Murnaghan curve, which gives the calculated pressures within 0.02 GPa, and the phonons' free energy by a parabola, which misses it at 300 K by at most 0.094 meV per atom. Their sum F is least at the equilibrium volume. There B = V·∂²F/∂V², α = (∂s/∂V)/B with s the entropy, and Cp = Cv + T·V·B·α².

| T (K) | Volume (Å³/atom) | B (GPa) | α volume (10⁻⁶/K) | The same to first order | Cp (J/(K mol of atoms)) |
| --- | --- | --- | --- | --- | --- |
| 0 | 30.2098 | 16.7 | 0.0 | 0.0 | 0.000 |
| 50 | 30.2439 | 16.5 | 51.6 | 48.5 | 12.396 |
| 75 | 30.2907 | 16.3 | 69.3 | 65.2 | 16.949 |
| 100 | 30.3473 | 16.2 | 79.3 | 74.2 | 19.701 |
| 125 | 30.4097 | 16.0 | 85.3 | 79.3 | 21.400 |
| 150 | 30.4760 | 15.8 | 89.4 | 82.4 | 22.502 |
| 200 | 30.6174 | 15.4 | 94.8 | 85.7 | 23.801 |
| 250 | 30.7657 | 15.0 | 98.5 | 87.4 | 24.537 |
| 300 | 30.9198 | 14.6 | 101.6 | 88.3 | 25.029 |
| 350 | 31.0797 | 14.2 | 104.5 | 88.9 | 25.402 |
| 400 | 31.2455 | 13.8 | 107.3 | 89.2 | 25.713 |
| 450 | 31.4152 | 13.4 | 110.0 | 89.5 | 25.990 |
| 500 | 31.5908 | 13.0 | 112.8 | 89.7 | 26.249 |
| 600 | 31.9584 | 12.2 | 118.6 | 89.9 | 26.746 |
| 700 | 32.3495 | 11.5 | 124.8 | none | 27.246 |
| 800 | 32.7669 | 10.7 | 131.5 | none | 27.769 |

By 900 K the least free energy has left the volumes in the fit, and no value is given.

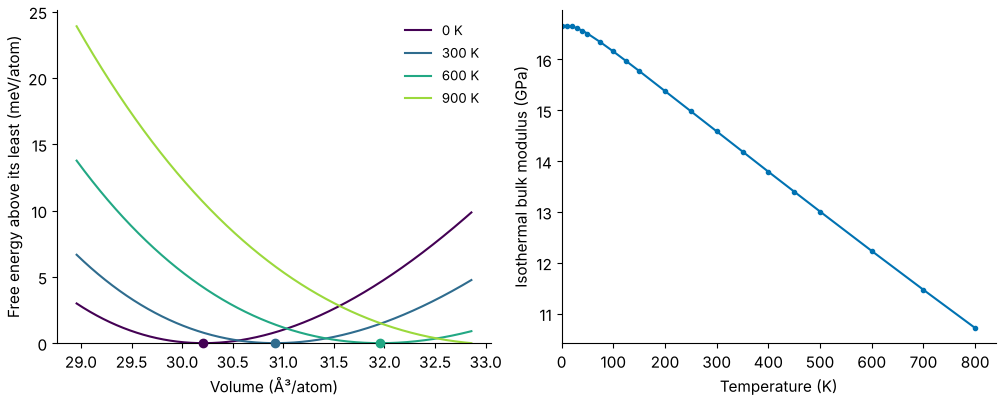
The fitted quasi-harmonic free energy of S21 against volume, each curve measured from its own lowest value, with a dot on each minimum that lies inside the range (left). The bulk modulus is the curvature at the minimum (right).

#### Error bars

The first-order calculation was repeated with a supercell of 616 atoms, a mesh of 14×6×4 and strains of ±1.0%. Its lowest mode is 0.17 THz. At 300 K the two runs give the following.

| Run | α along a (10⁻⁶/K) | along b | along c | α volume | γ = αBV/Cv | Static B (GPa) | Cp (J/(K mol of atoms)) | Entropy (J/(K mol of atoms)) |
| --- | --- | --- | --- | --- | --- | --- | --- | --- |
| Main | 18.14 | 35.95 | 28.17 | 88.29 | 1.13 | 17.09 | 24.89 | 44.08 |
| Repeated | 18.54 | 36.01 | 28.91 | 88.95 | 1.14 | 17.11 | 24.90 | 44.08 |

The fit over volume was repeated without an outer volume.

| Fit | B (GPa) | α volume (10⁻⁶/K) |
| --- | --- | --- |
| All volumes | 14.59 | 101.65 |
| Without the smallest | 14.57 | 101.73 |
| Without the largest | 14.77 | 99.42 |

| Value | Source | Arithmetic | Change |
| --- | --- | --- | --- |
| Volume expansion, first order (10⁻⁶/K) | supercell, mesh and strain | 88.95 − 88.29 | 0.66 |
| Volume expansion, first order (10⁻⁶/K) | the two theories | 101.65 − 88.29 | 13.36 |
| Volume expansion, quasi-harmonic over volume (10⁻⁶/K) | the two theories | 88.29 − 101.65 | −13.36 |
| Volume expansion, quasi-harmonic over volume (10⁻⁶/K) | the fit's range | 99.42 − 101.65 | −2.23 |
| Grüneisen parameter, αBV/Cv | supercell, mesh and strain | 1.14 − 1.13 | 0.01 |
| Grüneisen parameter, αBV/Cv | the two theories | 13.36 × 0.0128, which is BV/Cv in 10⁶ K | 0.17 |
| Cp (J/(K mol of atoms)) | supercell, mesh and strain | 24.90 − 24.89 | 0.01 |
| Cp (J/(K mol of atoms)) | the expansion's bar | 2 × 13.38/88.29 × 0.73, which is Cp − Cv | 0.22 |
| Vibrational entropy (J/(K mol of atoms)) | supercell, mesh and strain | 44.08 − 44.08 | 0.00 |
| Static bulk modulus (GPa) | supercell, mesh and strain | 17.11 − 17.09 | 0.02 |
| Bulk modulus, quasi-harmonic over volume (GPa) | the fit's range | 14.77 − 14.59 | 0.18 |

A value's bar is the root of the sum of the squares of its changes, and at least one in the last place that is printed.

### The polymorph's values

| At 300 K | Value | Error bar | The bar covers |
| --- | --- | --- | --- |
| Volume expansion, first order (10⁻⁶/K) | 88.3 | ±13.4 | supercell, mesh and strain; the two theories |
| Volume expansion, quasi-harmonic over volume (10⁻⁶/K) | 101.6 | ±13.5 | the two theories; the fit's range |
| Grüneisen parameter, αBV/Cv | 1.13 | ±0.17 | supercell, mesh and strain; the two theories |
| Cp (J/(K mol of atoms)) | 24.89 | ±0.22 | supercell, mesh and strain; the expansion's bar |
| Vibrational entropy (J/(K mol of atoms)) | 44.08 | ±0.01 | supercell, mesh and strain |
| Static bulk modulus (GPa) | 17.1 | ±0.1 | supercell, mesh and strain |
| Bulk modulus, quasi-harmonic over volume (GPa) | 14.6 | ±0.2 | the fit's range |
| Cp (J/(g K)) | 0.384 | ±0.003 | supercell, mesh and strain; the expansion's bar |
| Debye temperature of the hot limit, from the mean square frequency (K) | 244 | not calculated | nothing |

The linear expansion of S21 at 300 K, to first order and in 10⁻⁶/K, is:

| Run | Along a | Along b | Along c | Least principal value | Middle | Greatest |
| --- | --- | --- | --- | --- | --- | --- |
| Main | 18.1 | 36.0 | 28.2 | 16.3 | 26.0 | 46.0 |
| Repeated with other settings | 18.5 | 36.0 | 28.9 | 16.9 | 27.1 | 44.9 |

As a test, six supercells were drawn from the harmonic phonons' own distribution of displacements, with zero-point motion. This is the rms force that the harmonic constants miss in them, as a share of the whole, at the first of 100, 300 and 600 K where it passes 40%. The test's supercell is smaller than the phonons', and has harmonic constants of its own. A large share need not shift an element's mean frequency much.

| T (K) | All atoms of S21 | K | Mn | Se | Br |
| --- | --- | --- | --- | --- | --- |
| 600 | 51% | 62% | 46% | 39% | 54% |

No bar covers anharmonicity beyond the quasi-harmonic level or the functional's error. The potential has no spins, so magnetic order, its heat capacity and its coupling to the lattice are left out. In S21 51% of the rms force at 600 K isn't harmonic, so its values at that temperature and above are rough. No separate long-range electric term is added to the phonons, so the splitting of longitudinal from transverse optical modes is missing at Γ and rough near it. Values above room temperature assume that the phase survives.

Relaxed in the learned potential, S21 has the same structure as S57, with no atom over 0.01 Å from its counterpart. So these values are that one structure's, and can't tell those polymorphs apart.

## Thermal conductivity of the lattice of polymorph S21

The phonons here are calculated in the learned interatomic potential that was used for the structure search.

Phonons carry heat in two ways. Each mode travels as a particle until it is scattered, which gives κ = Σ c·v·v·τ/V from its heat capacity c, group velocity v and lifetime τ. Where branches lie closer together than their widths, heat also passes between them like a wave. That second part, the coherence, comes from the terms of the Green–Kubo formula that join two different branches at one wave vector, each weighted by a Lorentzian of their difference in frequency with the sum of their widths. It is negligible in simple crystals, but its share grows with temperature, and it can dominate in large or soft cells. Both need the modes' widths, and so the cubic part of the energy.

### Polymorph S21

The structure (22 atoms in the primitive cell) is at rest in the potential, and its harmonic constants come from a supercell of 1452 atoms.

#### How anharmonic it is

Six supercells were drawn at each temperature from the harmonic phonons' own distribution of displacements, with zero-point motion and without modes under 0.3 THz. The measure is the rms of the force that the harmonic constants miss, over the rms of the whole force. The test's supercell is smaller than the phonons', and has harmonic constants of its own. Perturbation theory is taken here to be rough where that passes 0.4.

| T (K) | All atoms | K | Mn | Se | Br |
| --- | --- | --- | --- | --- | --- |
| 100 | 0.192 | 0.241 | 0.191 | 0.163 | 0.195 |
| 300 | 0.320 | 0.397 | 0.292 | 0.267 | 0.335 |
| 600 | 0.513 | 0.620 | 0.461 | 0.386 | 0.539 |

#### Third-order force constants

Each atom of the primitive cell was moved by ±0.03 Å along each axis, together with each atom within 6.57 Å of it, in a supercell of 110 atoms. That took 30,672 supercells. From the force F on a third atom, Φ = −[F(+,+) − F(+,−) − F(−,+) + F(−,−)]/(4h²), where h is the step. The constants were kept for the 17,074 ordered sets of three atoms, the first in the primitive cell, that all lie within that range of one another. They should not depend on the order of the three, and averaging over the orders changed them by 0.97%. They should also sum to zero over any one atom, since moving the whole crystal costs nothing. The cut-off breaks that rule slightly, and restoring it changed them by 0.62%.

#### Widths

A mode decays into two others, or merges with one, at a rate given by the golden rule, and its width is that rate over 2π. The sum runs over a mesh of 312 wave vectors, of which 158 are distinct, with tetrahedra for the conservation of energy. Natural isotopes add a width that doesn't depend on temperature. Widths here are full widths in THz, and a lifetime is τ = 1/(2π × width). These are the optical modes at Γ. The rule fails for a mode that is wider than its frequency, and overstates the isotopes' width in a flat branch. No separate long-range electric term is added to the phonons, so the splitting of longitudinal from transverse optical modes is missing at Γ and rough near it.

| Mode | THz | Width at 100 K | 300 K | 600 K | From isotopes | Lifetime at 300 K (ps) |
| --- | --- | --- | --- | --- | --- | --- |
| 4 | 0.71 | 0.0117 | 0.0377 | 0.0760 | 0.0000 | 4.22 |
| 5 | 0.83 | 0.0183 | 0.0606 | 0.1223 | 0.0000 | 2.63 |
| 6 | 0.97 | 0.0152 | 0.0491 | 0.0990 | 0.0001 | 3.23 |
| 7 | 1.01 | 0.0112 | 0.0374 | 0.0756 | 0.0001 | 4.25 |
| 8 | 1.08 | 0.0162 | 0.0541 | 0.1095 | 0.0001 | 2.94 |
| 9 | 1.14 | 0.0263 | 0.0868 | 0.1753 | 0.0001 | 1.83 |
| 10 | 1.19 | 0.0140 | 0.0474 | 0.0960 | 0.0001 | 3.35 |
| 11 | 1.31 | 0.0180 | 0.0625 | 0.1269 | 0.0002 | 2.54 |
| 12 | 1.37 | 0.0222 | 0.0730 | 0.1474 | 0.0002 | 2.17 |
| 13 | 1.53 | 0.0394 | 0.1290 | 0.2602 | 0.0003 | 1.23 |
| 14 | 1.57 | 0.0194 | 0.0645 | 0.1303 | 0.0002 | 2.46 |
| 15 | 1.58 | 0.0229 | 0.0760 | 0.1536 | 0.0002 | 2.09 |
| 16 | 1.64 | 0.0277 | 0.0930 | 0.1880 | 0.0002 | 1.71 |
| 17 | 1.72 | 0.0213 | 0.0713 | 0.1443 | 0.0004 | 2.22 |
| 18 | 1.75 | 0.0218 | 0.0717 | 0.1448 | 0.0002 | 2.21 |
| 19 | 1.76 | 0.0225 | 0.0737 | 0.1488 | 0.0003 | 2.15 |
| 20 | 1.88 | 0.0251 | 0.0837 | 0.1693 | 0.0003 | 1.89 |
| 21 | 1.94 | 0.0285 | 0.0929 | 0.1875 | 0.0003 | 1.71 |
| 22 | 2.01 | 0.0281 | 0.0917 | 0.1849 | 0.0003 | 1.73 |
| 23 | 2.07 | 0.0270 | 0.0893 | 0.1805 | 0.0003 | 1.77 |
| 24 | 2.10 | 0.0276 | 0.0891 | 0.1795 | 0.0005 | 1.78 |
| 25 | 2.26 | 0.0256 | 0.0823 | 0.1659 | 0.0005 | 1.92 |
| 26 | 2.35 | 0.0371 | 0.1200 | 0.2418 | 0.0006 | 1.32 |
| 27 | 2.38 | 0.0304 | 0.0974 | 0.1961 | 0.0007 | 1.62 |
| 28 | 2.51 | 0.0409 | 0.1329 | 0.2680 | 0.0008 | 1.19 |
| 29 | 2.63 | 0.0670 | 0.2099 | 0.4217 | 0.0006 | 0.756 |
| 30 | 2.79 | 0.0370 | 0.1130 | 0.2265 | 0.0009 | 1.40 |
| 31 | 2.81 | 0.1050 | 0.3161 | 0.6326 | 0.0005 | 0.503 |
| 32 | 2.91 | 0.0592 | 0.1823 | 0.3657 | 0.0013 | 0.866 |
| 33 | 3.03 | 0.0636 | 0.1932 | 0.3869 | 0.0038 | 0.808 |
| 34 | 3.08 | 0.0654 | 0.1984 | 0.3973 | 0.0013 | 0.797 |
| 35 | 3.22 | 0.0552 | 0.1660 | 0.3322 | 0.0035 | 0.939 |
| 36 | 3.27 | 0.0508 | 0.1533 | 0.3070 | 0.0007 | 1.03 |
| 37 | 3.35 | 0.0824 | 0.2478 | 0.4959 | 0.0027 | 0.635 |
| 38 | 3.43 | 0.0636 | 0.1891 | 0.3779 | 0.0020 | 0.833 |
| 39 | 3.53 | 0.0551 | 0.1665 | 0.3335 | 0.0002 | 0.954 |
| 40 | 3.64 | 0.0757 | 0.2246 | 0.4488 | 0.0023 | 0.702 |
| 41 | 3.74 | 0.0896 | 0.2631 | 0.5253 | 0.0063 | 0.591 |
| 42 | 3.81 | 0.1044 | 0.3033 | 0.6047 | 0.0011 | 0.523 |
| 43 | 3.91 | 0.0672 | 0.1968 | 0.3928 | 0.0033 | 0.795 |
| 44 | 3.95 | 0.1074 | 0.3173 | 0.6339 | 0.0044 | 0.495 |
| 45 | 4.07 | 0.0778 | 0.2301 | 0.4599 | 0.0014 | 0.687 |
| 46 | 4.14 | 0.0775 | 0.2292 | 0.4580 | 0.0034 | 0.684 |
| 47 | 4.20 | 0.0669 | 0.1950 | 0.3891 | 0.0036 | 0.801 |
| 48 | 4.48 | 0.0654 | 0.1968 | 0.3941 | 0.0069 | 0.781 |
| 49 | 4.60 | 0.1062 | 0.3013 | 0.5994 | 0.0009 | 0.527 |
| 50 | 4.71 | 0.0719 | 0.2133 | 0.4266 | 0.0308 | 0.652 |
| 51 | 4.75 | 0.0818 | 0.2340 | 0.4660 | 0.0048 | 0.666 |
| 52 | 4.82 | 0.0740 | 0.2158 | 0.4306 | 0.0040 | 0.724 |
| 53 | 5.14 | 0.0541 | 0.1558 | 0.3105 | 0.0031 | 1.00 |
| 54 | 5.51 | 0.0675 | 0.2003 | 0.4004 | 0.0064 | 0.770 |
| 55 | 5.66 | 0.0307 | 0.0954 | 0.1917 | 0.0006 | 1.66 |
| 56 | 5.69 | 0.1125 | 0.3171 | 0.6303 | 0.0042 | 0.495 |
| 57 | 6.08 | 0.0314 | 0.0877 | 0.1742 | 0.0022 | 1.77 |
| 58 | 6.29 | 0.0323 | 0.0880 | 0.1744 | 0.0020 | 1.77 |
| 59 | 6.38 | 0.0450 | 0.1229 | 0.2435 | 0.0042 | 1.25 |
| 60 | 6.44 | 0.0452 | 0.1222 | 0.2418 | 0.0008 | 1.29 |
| 61 | 6.81 | 0.0296 | 0.0784 | 0.1548 | 0.0012 | 2.00 |
| 62 | 6.88 | 0.0587 | 0.1541 | 0.3038 | 0.0008 | 1.03 |
| 63 | 7.02 | 0.0531 | 0.1383 | 0.2724 | 0.0031 | 1.13 |
| 64 | 7.08 | 0.0534 | 0.1401 | 0.2762 | 0.0006 | 1.13 |
| 65 | 7.17 | 0.0343 | 0.0895 | 0.1763 | 0.0018 | 1.74 |
| 66 | 7.53 | 0.0494 | 0.1281 | 0.2520 | 0.0000 | 1.24 |

Over the whole mesh at 300 K, with the branches numbered by frequency and the means weighted by heat capacity:

| Branch | Mean THz | Heat capacity (kJ/(m³ K)) | Mean speed (km/s) | Mean width (THz) | Particle conductivity (mW/(m K)) |
| --- | --- | --- | --- | --- | --- |
| 1 | 0.84 | 20.8 | 0.813 | 0.0437 | 40.1 |
| 2 | 0.90 | 20.8 | 0.805 | 0.0415 | 46.3 |
| 3 | 1.00 | 20.8 | 0.736 | 0.0427 | 32.8 |
| 4 | 1.08 | 20.9 | 0.701 | 0.0472 | 19.4 |
| 5 | 1.17 | 20.9 | 0.613 | 0.0480 | 11.5 |
| 6 | 1.23 | 20.8 | 0.558 | 0.0499 | 8.6 |
| 7 | 1.29 | 20.8 | 0.544 | 0.0515 | 8.3 |
| 8 | 1.35 | 20.8 | 0.507 | 0.0582 | 6.4 |
| 9 | 1.41 | 20.8 | 0.507 | 0.0585 | 6.1 |
| 10 | 1.47 | 20.8 | 0.479 | 0.0593 | 5.1 |
| 11 | 1.53 | 20.8 | 0.506 | 0.0626 | 5.3 |
| 12 | 1.59 | 20.8 | 0.470 | 0.0667 | 4.6 |
| 13 | 1.66 | 20.8 | 0.442 | 0.0744 | 3.6 |
| 14 | 1.73 | 20.8 | 0.401 | 0.0734 | 2.9 |
| 15 | 1.79 | 20.8 | 0.389 | 0.0813 | 2.4 |
| 16 | 1.84 | 20.8 | 0.387 | 0.0858 | 2.3 |
| 17 | 1.91 | 20.8 | 0.431 | 0.0885 | 3.0 |
| 18 | 1.97 | 20.7 | 0.446 | 0.0942 | 3.2 |
| 19 | 2.05 | 20.7 | 0.442 | 0.0983 | 3.1 |
| 20 | 2.12 | 20.7 | 0.403 | 0.0948 | 2.7 |
| 21 | 2.18 | 20.7 | 0.405 | 0.0923 | 2.8 |
| 22 | 2.24 | 20.7 | 0.416 | 0.0984 | 2.6 |
| 23 | 2.32 | 20.7 | 0.388 | 0.1013 | 2.1 |
| 24 | 2.38 | 20.7 | 0.406 | 0.1076 | 2.4 |
| 25 | 2.44 | 20.6 | 0.375 | 0.1098 | 2.2 |
| 26 | 2.50 | 20.6 | 0.381 | 0.1173 | 2.3 |
| 27 | 2.56 | 20.6 | 0.338 | 0.1265 | 1.6 |
| 28 | 2.63 | 20.6 | 0.321 | 0.1463 | 1.3 |
| 29 | 2.72 | 20.6 | 0.354 | 0.1593 | 1.3 |
| 30 | 2.79 | 20.6 | 0.262 | 0.1521 | 0.7 |
| 31 | 2.87 | 20.6 | 0.220 | 0.1927 | 0.4 |
| 32 | 2.93 | 20.5 | 0.227 | 0.1931 | 0.4 |
| 33 | 3.02 | 20.5 | 0.259 | 0.2026 | 0.4 |
| 34 | 3.10 | 20.5 | 0.202 | 0.2095 | 0.2 |
| 35 | 3.26 | 20.4 | 0.217 | 0.2133 | 0.3 |
| 36 | 3.34 | 20.4 | 0.243 | 0.2062 | 0.4 |
| 37 | 3.44 | 20.4 | 0.190 | 0.2375 | 0.2 |
| 38 | 3.54 | 20.4 | 0.236 | 0.2298 | 0.4 |
| 39 | 3.64 | 20.3 | 0.211 | 0.2294 | 0.3 |
| 40 | 3.72 | 20.3 | 0.215 | 0.2574 | 0.3 |
| 41 | 3.84 | 20.3 | 0.237 | 0.2919 | 0.3 |
| 42 | 3.90 | 20.2 | 0.228 | 0.3126 | 0.2 |
| 43 | 3.97 | 20.2 | 0.178 | 0.2872 | 0.1 |
| 44 | 4.05 | 20.2 | 0.250 | 0.2563 | 0.3 |
| 45 | 4.15 | 20.2 | 0.255 | 0.2401 | 0.4 |
| 46 | 4.23 | 20.1 | 0.272 | 0.2266 | 0.4 |
| 47 | 4.35 | 20.1 | 0.345 | 0.2252 | 0.7 |
| 48 | 4.47 | 20.0 | 0.284 | 0.2269 | 0.5 |
| 49 | 4.56 | 20.0 | 0.375 | 0.2326 | 1.1 |
| 50 | 4.79 | 19.9 | 0.232 | 0.1861 | 0.6 |
| 51 | 4.85 | 19.9 | 0.362 | 0.2060 | 1.0 |
| 52 | 4.96 | 19.9 | 0.239 | 0.2465 | 0.3 |
| 53 | 5.17 | 19.8 | 0.249 | 0.1860 | 0.4 |
| 54 | 5.42 | 19.7 | 0.215 | 0.1888 | 0.3 |
| 55 | 5.65 | 19.5 | 0.314 | 0.2177 | 0.7 |
| 56 | 5.86 | 19.4 | 0.284 | 0.1418 | 1.0 |
| 57 | 6.12 | 19.3 | 0.245 | 0.1247 | 0.6 |
| 58 | 6.29 | 19.2 | 0.108 | 0.1121 | 0.1 |
| 59 | 6.42 | 19.2 | 0.298 | 0.1064 | 1.2 |
| 60 | 6.51 | 19.1 | 0.345 | 0.1057 | 1.4 |
| 61 | 6.64 | 19.1 | 0.291 | 0.1056 | 1.0 |
| 62 | 6.77 | 19.0 | 0.391 | 0.0936 | 2.9 |
| 63 | 6.94 | 18.9 | 0.228 | 0.1075 | 0.7 |
| 64 | 7.04 | 18.8 | 0.275 | 0.1083 | 1.0 |
| 65 | 7.14 | 18.8 | 0.427 | 0.1298 | 1.9 |
| 66 | 7.32 | 18.7 | 0.409 | 0.1250 | 1.6 |

The heat capacity comes to 1.34 MJ/(m³ K), and the last column to 0.261 W/(m K). The mean mode moves at 0.36 km/s and has a width of 0.14 THz, against a mean spacing between branches of 7.53/66 = 0.11 THz. Weighted by the particle conductivity, the median speed is 0.91 km/s, the median lifetime 3.7 ps and the median mean free path 3.2 nm.

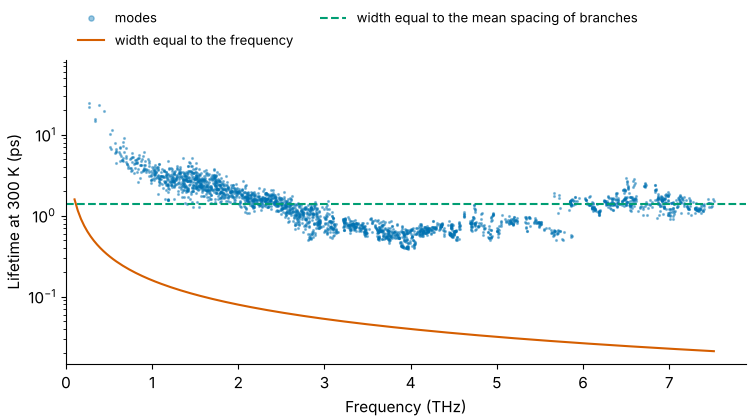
The lifetimes at 300 K of 2,500 modes of S21, picked at random from the mesh's distinct wave vectors. Modes below the dashed line overlap their neighbours, as do some above it where branches crowd. Below the solid line a mode would hardly oscillate, and none of those drawn lies there.

#### The conductivity

Conductivities are in W/(m K). x, y and z are the Cartesian axes in which the conventional cell's unit vectors are a = (1.000, 0.000, 0.000), b = (0.169, 0.986, 0.000), c = (0.004, 0.217, 0.976).

| T (K) | xx | yy | zz | yz | xz | xy | Mean as particles | Mean between branches | Mean in total | Width ÷ frequency, capped at 100%, mean by heat capacity |
| --- | --- | --- | --- | --- | --- | --- | --- | --- | --- | --- |
| 50 | 3.727 | 1.035 | 0.892 | 0.066 | −0.031 | 0.073 | 1.846 | 0.039 | 1.885 | 0.7% |
| 100 | 1.737 | 0.515 | 0.438 | 0.026 | −0.013 | 0.030 | 0.802 | 0.094 | 0.896 | 1.5% |
| 150 | 1.220 | 0.393 | 0.339 | 0.018 | −0.008 | 0.020 | 0.525 | 0.126 | 0.651 | 2.3% |
| 200 | 0.976 | 0.340 | 0.298 | 0.015 | −0.006 | 0.015 | 0.392 | 0.146 | 0.538 | 3.0% |
| 300 | 0.734 | 0.293 | 0.264 | 0.012 | −0.003 | 0.010 | 0.261 | 0.169 | 0.430 | 4.5% |
| 400 | 0.614 | 0.273 | 0.250 | 0.011 | −0.002 | 0.008 | 0.196 | 0.183 | 0.379 | 6.0% |
| 500 | 0.541 | 0.261 | 0.242 | 0.010 | −0.001 | 0.006 | 0.157 | 0.191 | 0.348 | 7.5% |
| 600 | 0.491 | 0.255 | 0.238 | 0.009 | −0.001 | 0.005 | 0.131 | 0.197 | 0.328 | 9.1% |
| 750 | 0.441 | 0.249 | 0.235 | 0.009 | 0.000 | 0.004 | 0.105 | 0.204 | 0.308 | 11.3% |
| 900 | 0.407 | 0.245 | 0.233 | 0.008 | 0.001 | 0.003 | 0.087 | 0.208 | 0.295 | 13.6% |

At 300 K the principal values are 0.259, 0.297 and 0.735, and the terms between branches give 39% of the mean. From 300 to 600 K the mean goes as T to the power −0.39, where particles with a classical heat capacity would give −1. The value at 50 K hangs on few modes, and is the least sure.

With the heat capacity C, the mean conductivity gives the diffusivity κ/C, which sets how fast a change of temperature spreads, and the effusivity √(κC), which sets how much heat a surface takes up.

| T (K) | κ (W/(m K)) | C (MJ/(m³ K)) | Diffusivity (mm²/s) | Effusivity (W √s/(m² K)) |
| --- | --- | --- | --- | --- |
| 100 | 0.896 | 1.07 | 0.834 | 980 |
| 300 | 0.430 | 1.34 | 0.322 | 760 |
| 600 | 0.328 | 1.37 | 0.240 | 670 |

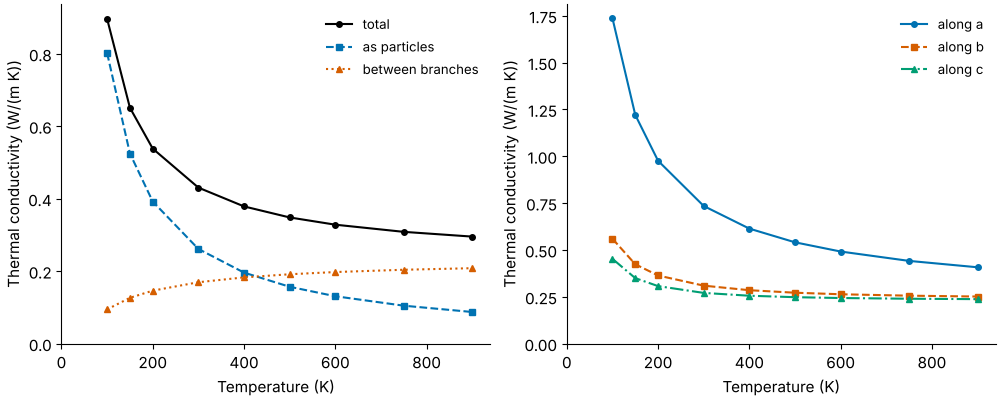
The lattice's thermal conductivity of S21, from the first run (on a mesh, with Lorentzian lines), as the mean over directions with its two parts (left), and in total along the conventional cell's axes (right).

#### Which phonons carry it

| Frequency (THz) | Particle conductivity at 300 K (mW/(m K)) |
| --- | --- |
| 0.00 to 0.38 | 25.7 |
| 0.38 to 0.75 | 69.5 |
| 0.75 to 1.13 | 49.5 |
| 1.13 to 1.51 | 41.3 |
| 1.51 to 1.88 | 21.5 |
| 1.88 to 2.26 | 15.9 |
| 2.26 to 2.64 | 11.4 |
| 2.64 to 3.01 | 3.1 |
| 3.01 to 3.39 | 1.2 |
| 3.39 to 3.77 | 1.2 |
| 3.77 to 4.14 | 1.2 |
| 4.14 to 4.52 | 1.9 |
| 4.52 to 4.90 | 2.3 |
| 4.90 to 5.27 | 1.1 |
| 5.27 to 5.65 | 0.5 |
| 5.65 to 6.03 | 1.6 |
| 6.03 to 6.40 | 1.1 |
| 6.40 to 6.78 | 5.1 |
| 6.78 to 7.16 | 3.4 |
| 7.16 to 7.53 | 2.7 |

| Mean free path up to (nm) | Share of the particle conductivity |
| --- | --- |
| 0.12 | 0.2% |
| 0.24 | 1.7% |
| 0.48 | 5.5% |
| 0.96 | 15.4% |
| 1.9 | 33.1% |
| 3.9 | 55.2% |
| 7.7 | 69.6% |
| 15 | 78.6% |
| 31 | 89.7% |

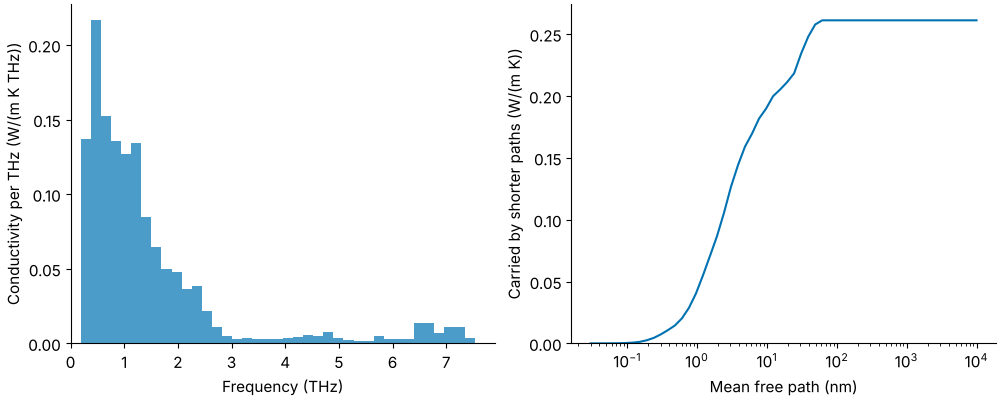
Which phonons of S21 carry the particle part of the conductivity at 300 K, by frequency (left) and accumulated over mean free path (right). Half of it comes from under 1.0 THz, and half from paths shorter than 3.2 nm.

Walls a distance L apart add a rate of about v/L to each mode. This is the mean conductivity with them, taking the terms between branches as unchanged, beside that of an isotopically pure crystal.

| T (K) | Large crystal | L = 10 nm | L = 30 nm | L = 100 nm | L = 1,000 nm | No isotopes |
| --- | --- | --- | --- | --- | --- | --- |
| 100 | 0.896 | 0.446 | 0.602 | 0.743 | 0.872 | 0.904 |
| 300 | 0.430 | 0.343 | 0.383 | 0.411 | 0.428 | 0.432 |
| 600 | 0.328 | 0.298 | 0.314 | 0.323 | 0.328 | 0.328 |

#### Convergence

At 300 K, as means over directions in W/(m K):

| Run | Wave vectors | Range of the constants (Å) | As particles | Between branches | Total |
| --- | --- | --- | --- | --- | --- |
| Main | 312 | 6.57 | 0.261 | 0.169 | 0.430 |
| Coarser mesh | 120 | 6.57 | 0.240 | 0.170 | 0.410 |
| Coarser mesh and shorter range | 120 | 5.39 | 0.229 | 0.171 | 0.400 |

The runs' differences give an error bar on the mean at 300 K. Where the finer mesh gives more, what a mesh misses is taken to go as its spacing.

| Source | Arithmetic | Change (W/(m K)) |
| --- | --- | --- |
| Mesh, carried on to an endless one | (0.430 − 0.410)/(∛(312/120) − 1) | 0.053 |
| Range of the constants | 0.400 − 0.410 | −0.010 |

The root of the sum of their squares is 0.054 W/(m K).

A finite mesh misses the longest sound waves, and relaxation times treat collisions that keep the crystal momentum as if they resisted the flow. Both tend to make the value too low, and leaving out four-phonon scattering and defects makes it too high.

### The polymorph's values

At 300 K the mean is 0.43 ± 0.05 W/(m K). That bar is the mean's alone, and covers the mesh and the range of the third-order constants, but those constants weren't tested against DFT for S21. It doesn't cover the harmonic supercell's size, four-phonon scattering, the shift of frequencies with temperature or defects, which may matter more.

At 300 K S21 conducts 0.734, 0.309 and 0.270 W/(m K) along its conventional axes a, b and c. Half of its particle part comes from mean free paths under 3.2 nm, and grains of 30 nm would bring the mean down to 0.383 W/(m K).

The potential has no spins, so magnetic order, its heat capacity and its coupling to the lattice are left out. In S21 51% of the rms force at 600 K isn't harmonic, so its values at that temperature and above are rough. No separate long-range electric term is added to the phonons, so the splitting of longitudinal from transverse optical modes is missing at Γ and rough near it. The values are for a perfect crystal, and assume that the phase survives at each temperature.

Relaxed in the learned potential, S21 has the same structure as S57, with no atom over 0.01 Å from its counterpart. So these values are that one structure's, and can't tell those polymorphs apart.



Further known sources of error: the mesh of k-points or wave vectors.

## Inelastic neutron scattering of polymorph S21

The phonons here are calculated in the learned interatomic potential that was used for the structure search.

A neutron that creates a phonon loses that phonon's energy, so the scattering at each momentum transfer Q maps the spectrum. For one mode of angular frequency ω and eigenvector e, the strength is |Σ b·exp(−Q·U·Q/2)·(Q·e)/√m|²·(n + 1)·ħ/(2ω). Σ runs over the primitive cell's N atoms, b is the natural element's coherent scattering length in pymatgen's table, U the atom's mean square displacement, m its mass and n the mode's occupation. The dynamical matrix is taken at Q with the atoms' positions in its phases, so e already holds the phase factor through which the atoms interfere. S(Q, E) is the sum of the strengths in an energy bin, averaged over the directions of Q, and divided by N and by the bin's width. Modes under 0.1 THz are left out.

### Polymorph S21

The phonons are the learned potential's, from a supercell of 1452 atoms. In each of 40 shells of Q, 0.25 1/Å thick, 100 vectors were drawn at random. The table gives S(Q, E) in thousandths of fm² per meV and atom, averaged over ranges of Q in 1/Å. Empty rows are skipped. Below the optical modes the scattering comes from few of the vectors, and is the least sure. Warming fills the low modes, but its thermal factor also weakens every one-phonon line, so the warm spectrum can lie under the cold one at high energies.

| Energy (meV) | 20 K, Q 0 to 2 | 20 K, Q 2 to 4 | 20 K, Q 4 to 6 | 20 K, Q 6 to 8 | 20 K, Q 8 to 10 | 300 K, Q 2 to 10 |
| --- | --- | --- | --- | --- | --- | --- |
| 0.0 to 0.8 | 0.1 | 6.2 | 2.7 | 4.8 | 62.0 | 72.5 |
| 0.8 to 1.6 | 6.1 | 37.2 | 58.0 | 76.2 | 189.1 | 335.6 |
| 1.6 to 2.4 | 6.7 | 39.5 | 75.8 | 192.3 | 265.6 | 418.9 |
| 2.4 to 3.2 | 11.1 | 63.6 | 151.8 | 301.9 | 378.6 | 559.3 |
| 3.2 to 4.0 | 9.9 | 69.6 | 165.7 | 347.3 | 453.7 | 542.8 |
| 4.0 to 4.9 | 13.6 | 86.9 | 214.1 | 386.3 | 608.9 | 570.4 |
| 4.9 to 5.7 | 16.2 | 98.6 | 261.9 | 466.4 | 665.9 | 587.8 |
| 5.7 to 6.5 | 17.2 | 107.4 | 280.8 | 507.1 | 739.7 | 576.8 |
| 6.5 to 7.3 | 14.0 | 82.2 | 227.0 | 409.1 | 585.4 | 431.3 |
| 7.3 to 8.1 | 11.9 | 69.3 | 188.2 | 347.4 | 508.5 | 347.9 |
| 8.1 to 8.9 | 9.8 | 58.5 | 153.6 | 283.7 | 415.0 | 268.9 |
| 8.9 to 9.7 | 9.6 | 60.1 | 157.9 | 290.5 | 433.4 | 255.6 |
| 9.7 to 10.5 | 8.3 | 49.0 | 134.1 | 234.8 | 349.8 | 199.1 |
| 10.5 to 11.3 | 7.4 | 43.3 | 112.0 | 200.0 | 295.8 | 158.1 |
| 11.3 to 12.1 | 7.5 | 44.8 | 111.7 | 209.1 | 303.1 | 150.3 |
| 12.1 to 12.9 | 5.7 | 31.8 | 79.9 | 144.4 | 205.9 | 96.0 |
| 12.9 to 13.8 | 2.9 | 16.5 | 41.0 | 68.7 | 112.7 | 44.5 |
| 13.8 to 14.6 | 4.1 | 21.7 | 58.6 | 106.5 | 150.6 | 62.8 |
| 14.6 to 15.4 | 3.9 | 21.2 | 51.3 | 93.4 | 136.6 | 57.3 |
| 15.4 to 16.2 | 3.9 | 20.5 | 53.3 | 96.8 | 139.1 | 55.4 |
| 16.2 to 17.0 | 3.9 | 22.1 | 59.8 | 100.8 | 144.6 | 56.4 |
| 17.0 to 17.8 | 3.3 | 20.6 | 50.1 | 91.9 | 139.7 | 50.9 |
| 17.8 to 18.6 | 2.5 | 15.9 | 41.1 | 70.8 | 104.8 | 38.8 |
| 18.6 to 19.4 | 1.4 | 10.0 | 27.5 | 41.8 | 69.2 | 24.7 |
| 19.4 to 20.2 | 2.5 | 15.7 | 41.3 | 76.0 | 108.5 | 39.0 |
| 20.2 to 21.0 | 1.9 | 13.2 | 34.5 | 58.2 | 84.8 | 31.8 |
| 21.0 to 21.9 | 0.7 | 7.2 | 17.9 | 33.5 | 48.9 | 17.6 |
| 21.9 to 22.7 | 0.5 | 5.1 | 14.7 | 23.8 | 32.0 | 12.8 |
| 22.7 to 23.5 | 0.6 | 6.7 | 16.9 | 27.3 | 45.4 | 15.5 |
| 23.5 to 24.3 | 0.5 | 8.1 | 16.7 | 30.1 | 45.2 | 14.6 |
| 24.3 to 25.1 | 0.2 | 2.5 | 6.6 | 11.5 | 17.9 | 5.2 |
| 25.1 to 25.9 | 0.3 | 6.7 | 16.9 | 28.9 | 40.0 | 13.5 |
| 25.9 to 26.7 | 0.7 | 11.3 | 27.1 | 46.0 | 67.1 | 23.2 |
| 26.7 to 27.5 | 0.7 | 12.2 | 29.8 | 49.5 | 73.6 | 24.6 |
| 27.5 to 28.3 | 0.4 | 5.0 | 12.2 | 20.9 | 30.5 | 9.2 |
| 28.3 to 29.1 | 0.7 | 10.8 | 27.3 | 44.8 | 68.9 | 20.1 |
| 29.1 to 29.9 | 0.4 | 6.7 | 15.0 | 25.9 | 39.1 | 11.9 |
| 29.9 to 30.8 | 0.3 | 4.0 | 10.3 | 16.8 | 28.7 | 8.1 |
| 30.8 to 31.6 | 0.1 | 1.1 | 1.8 | 3.6 | 5.4 | 1.4 |

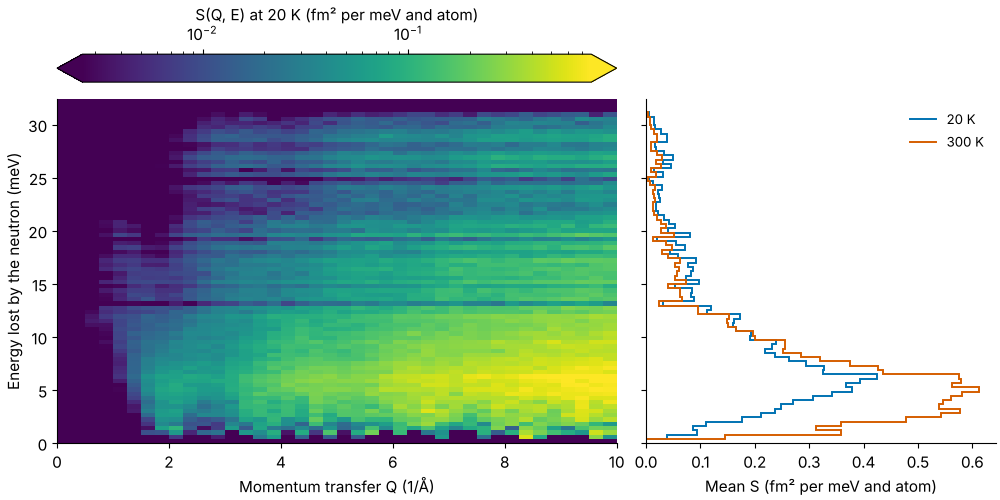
The coherent one-phonon scattering by a powder of S21 at 20 K (left, on a logarithmic scale), and its mean over Q from 2 to 10 1/Å at two temperatures (right). The speckle comes from sampling 100 vectors in each shell of Q.

These are the peaks of the mean spectrum at 20 K. A peak is a bin, 0.40 meV wide, that stands over three combined standard errors above the dip between it and any higher one. The search starts after the first bin that lies wholly above 0.1 THz, and at most the ten highest are listed.

| Energy (meV) | THz | S (fm² per meV and atom) | Standard error of S over ten batches of directions |
| --- | --- | --- | --- |
| 6.3 | 1.52 | 0.4240 | ±0.0095 |
| 9.5 | 2.30 | 0.2387 | ±0.0030 |
| 13.6 | 3.28 | 0.0890 | ±0.0017 |
| 15.2 | 3.67 | 0.0974 | ±0.0018 |
| 16.4 | 3.96 | 0.0868 | ±0.0013 |
| 17.2 | 4.16 | 0.0922 | ±0.0016 |
| 18.4 | 4.45 | 0.0722 | ±0.0016 |
| 19.6 | 4.75 | 0.0806 | ±0.0030 |
| 20.4 | 4.94 | 0.0538 | ±0.0017 |
| 26.9 | 6.51 | 0.0487 | ±0.0008 |

### Limits

As a test, six supercells were drawn from the harmonic phonons' own distribution of displacements, with zero-point motion. This is the rms force that the harmonic constants miss in them, as a share of the whole, at the first of 100, 300 and 600 K where it passes 40%. The test's supercell is smaller than the phonons', and has harmonic constants of its own. A large share need not shift an element's mean frequency much.

| T (K) | All atoms of S21 | K | Mn | Se | Br |
| --- | --- | --- | --- | --- | --- |
| 600 | 51% | 62% | 46% | 39% | 54% |

The bars cover the sampling alone. Incoherent scattering, absorption, scattering by several phonons and the modes' widths are left out, as is which Q and E an instrument can reach. In S21 51% of the rms force at 600 K isn't harmonic, so its values at that temperature and above are rough. No separate long-range electric term is added to the phonons, so the splitting of longitudinal from transverse optical modes is missing at Γ and rough near it. The potential has no spins, and magnetic scattering is left out.

Relaxed in the learned potential, S21 has the same structure as S57, with no atom over 0.01 Å from its counterpart. So these values are that one structure's, and can't tell those polymorphs apart.

## Powder patterns and thermal motion of polymorph S21

DFT here is VASP in r²SCAN+rVV10.

The phonons here are calculated in the learned interatomic potential that was used for the structure search.

A powder pattern is how a laboratory would recognise the phase. The lines' places follow from the cell by Bragg's law, λ = 2d sin θ, and their strengths from the structure factor F = Σ f·exp(−2π² g·U·g)·exp(2πi g·r), summed over the atoms. Here g is the reciprocal vector of length 1/d, r an atom's place, U its tensor of mean square displacements, and f its scattering strength. For X-rays f starts at the atomic number and falls with sin θ/λ, and for neutrons it's a fixed length, which doesn't grow with the atomic number. Both come from standard tables for neutral, natural atoms. The wavelength is set to λ = 1.5406 Å (copper Kα₁) throughout.

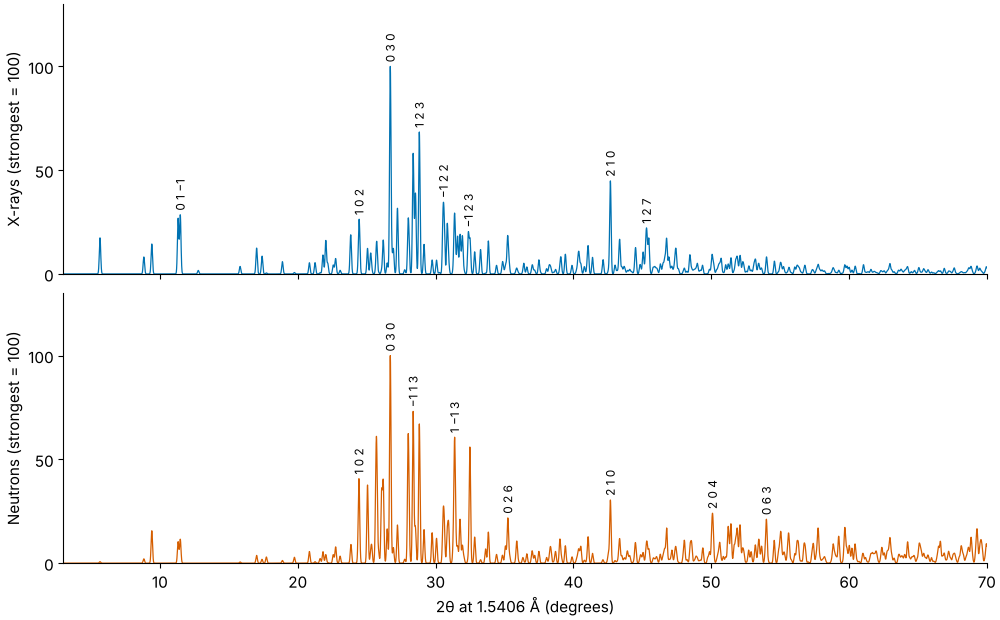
The calculated powder pattern of S21, for X-rays (top) and neutrons (bottom). Lines are given a full width of 0.12°, and some strong peaks are labelled, in the conventional cell of S21, by the reflection that adds the most at their top.

### Polymorph S21

DFT's static cell, in P1, has a = 4.212, b = 10.267 and c = 15.851 Å, with α = 77.5°, β = 89.7° and γ = 80.2°. The thermal strain comes from the learned potential's phonons in twelve strained cells. To first order it is the elastic compliance times Σ E·γ/V, where E is a mode's energy with its zero-point part, γ its Grüneisen tensor and V the volume. At 300 K that gives 0.58%, 1.12% and 0.89% along a, b and c. The cell then has a = 4.237, b = 10.383 and c = 15.993 Å, with α = 77.7°, β = 89.6° and γ = 80.5°, which is 2.8% larger in volume. The fractional coordinates are left as DFT's.

#### Thermal motion

An atom of mass m has U = Σ E·e·e*/(m·ω²), averaged over the mesh's wave vectors and summed over the branches, where E is a mode's energy with its zero-point part and e the atom's part of its eigenvector. These come from the learned potential's harmonic phonons, on a mesh of 20×8×6. A finite mesh misses a little of the longest waves' motion. At 300 K the distinct sites have the following, in Å², with B = 8π²U for the mean.

| Element and Wyckoff letter | x | y | z | Least U | Middle | Greatest | Mean U | B |
| --- | --- | --- | --- | --- | --- | --- | --- | --- |
| K a | 0.6116 | 0.5917 | 0.6764 | 0.0235 | 0.0273 | 0.0428 | 0.0312 | 2.46 |
| K a | 0.7323 | 0.3341 | 0.2287 | 0.0258 | 0.0284 | 0.0416 | 0.0319 | 2.52 |
| K a | 0.8093 | 0.0930 | 0.0219 | 0.0223 | 0.0260 | 0.0341 | 0.0275 | 2.17 |
| K a | 0.8547 | 0.0723 | 0.7281 | 0.0213 | 0.0248 | 0.0667 | 0.0376 | 2.97 |
| K a | 0.5404 | 0.7560 | 0.3455 | 0.0235 | 0.0300 | 0.0486 | 0.0341 | 2.69 |
| Mn a | 0.1771 | 0.6910 | 0.1075 | 0.0188 | 0.0224 | 0.0288 | 0.0233 | 1.84 |
| Mn a | 0.1111 | 0.4832 | 0.9355 | 0.0202 | 0.0210 | 0.0279 | 0.0230 | 1.82 |
| Mn a | 0.2798 | 0.2596 | 0.5289 | 0.0198 | 0.0230 | 0.0340 | 0.0256 | 2.02 |
| Mn a | 0.5400 | 0.7698 | 0.8824 | 0.0151 | 0.0222 | 0.0234 | 0.0203 | 1.60 |
| Mn a | 0.9280 | 0.9497 | 0.4990 | 0.0188 | 0.0215 | 0.0330 | 0.0245 | 1.93 |
| Se a | 0.7078 | 0.6256 | 0.0328 | 0.0166 | 0.0198 | 0.0291 | 0.0218 | 1.72 |
| Se a | 0.0688 | 0.7046 | 0.8114 | 0.0135 | 0.0196 | 0.0232 | 0.0188 | 1.48 |
| Se a | 0.4019 | 0.0065 | 0.5747 | 0.0157 | 0.0233 | 0.0341 | 0.0244 | 1.92 |
| Br a | 0.2304 | 0.3348 | 0.6685 | 0.0230 | 0.0301 | 0.0319 | 0.0283 | 2.24 |
| Br a | 0.7388 | 0.3590 | 0.4462 | 0.0197 | 0.0225 | 0.0524 | 0.0315 | 2.49 |
| Br a | 0.9076 | 0.0222 | 0.3380 | 0.0277 | 0.0349 | 0.0500 | 0.0375 | 2.96 |
| Br a | 0.6784 | 0.3727 | 0.8721 | 0.0211 | 0.0224 | 0.0243 | 0.0226 | 1.78 |
| Br a | 0.1381 | 0.5600 | 0.2626 | 0.0187 | 0.0249 | 0.0290 | 0.0242 | 1.91 |
| Br a | 0.3669 | 0.0179 | 0.8836 | 0.0202 | 0.0230 | 0.0276 | 0.0236 | 1.87 |
| Br a | 0.3452 | 0.8961 | 0.1448 | 0.0226 | 0.0262 | 0.0421 | 0.0303 | 2.39 |
| Br a | 0.0604 | 0.6937 | 0.5128 | 0.0247 | 0.0282 | 0.0289 | 0.0273 | 2.15 |
| Br a | 0.2473 | 0.2970 | 0.0806 | 0.0202 | 0.0221 | 0.0256 | 0.0226 | 1.79 |

| T (K) | Mean U of K | Mean U of Mn | Mean U of Se | Mean U of Br |
| --- | --- | --- | --- | --- |
| 0 | 0.0048 | 0.0030 | 0.0025 | 0.0031 |
| 100 | 0.0117 | 0.0084 | 0.0076 | 0.0096 |
| 200 | 0.0219 | 0.0158 | 0.0146 | 0.0185 |
| 300 | 0.0324 | 0.0233 | 0.0216 | 0.0276 |
| 400 | 0.0431 | 0.0310 | 0.0288 | 0.0366 |
| 600 | 0.0644 | 0.0463 | 0.0430 | 0.0549 |
| 900 | 0.0964 | 0.0694 | 0.0645 | 0.0822 |

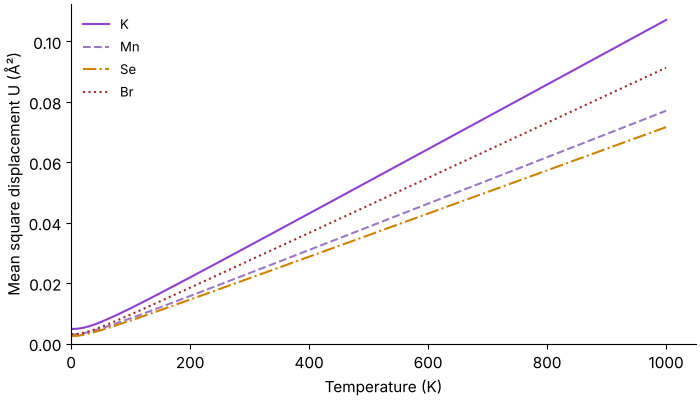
The harmonic mean square displacement along one direction in S21, averaged over directions and over each element's atoms. What remains at 0 K is zero-point motion.

#### The strongest X-ray line, worked through

For 1 2 3, d = 3.0950 Å, so 2θ = 28.82° and sin θ/λ = 0.1615 per Å. Each element's sum is over its atoms in the calculated cell of 22, and holds their phases and thermal factors.

| Element | f (electrons) | Sum, real part | Imaginary part |
| --- | --- | --- | --- |
| K | 14.89 | 3.300 | 1.361 |
| Mn | 20.34 | 0.119 | −0.744 |
| Se | 28.64 | 2.331 | 0.568 |
| Br | 29.54 | 5.591 | −0.818 |

Adding f times each sum gives |F| = 283.5 electrons. The line's strength is |F|² times the number of equivalent reflections, 2, times the Lorentz and polarisation factor (1 + cos²2θ)/(sin²θ·cos θ) = 29.5. Neutrons have the same form without the factor 1 + cos²2θ.

#### Lines

From 2θ = 3.1° to 70°, 479 distinct reflections reach 1% of the strongest for X-rays or for neutrons. These are the 150 strongest. Reflections that overlap are listed apart.

| h k l | d (Å) | 2θ (°) | Equivalents | X-ray F (electrons) | X-ray strength (strongest = 100) | Neutron F (fm) | Neutron strength (strongest = 100) |
| --- | --- | --- | --- | --- | --- | --- | --- |
| 0 0 1 | 15.6181 | 5.65 | 2 | 27.1 | 25.4 | 1.4 | 1.0 |
| 0 1 0 | 9.9998 | 8.84 | 2 | 29.1 | 11.9 | 3.8 | 2.8 |
| 0 1 1 | 9.3886 | 9.41 | 2 | 41.2 | 21.1 | 11.1 | 21.5 |
| 0 0 2 | 7.8091 | 11.32 | 2 | 67.4 | 38.9 | 10.8 | 14.1 |
| 0 1 −1 | 7.7025 | 11.48 | 2 | 70.5 | 41.3 | 11.5 | 15.7 |
| 0 0 3 | 5.2060 | 17.02 | 2 | 69.8 | 18.2 | 9.7 | 5.1 |
| 0 1 3 | 5.0878 | 17.42 | 2 | 49.3 | 8.7 | 1.5 | 0.1 |
| 0 2 2 | 4.6943 | 18.89 | 2 | 53.6 | 8.7 | 6.3 | 1.8 |
| 0 1 −3 | 4.2577 | 20.85 | 2 | 56.7 | 7.9 | 14.5 | 7.7 |
| 1 0 0 | 4.1763 | 21.26 | 2 | 58.2 | 8.0 | 5.2 | 1.0 |
| 0 2 3 | 4.0701 | 21.82 | 2 | 58.1 | 7.5 | 11.1 | 4.1 |
| 1 1 1 | 4.0303 | 22.04 | 2 | 103.5 | 23.5 | 13.2 | 5.7 |
| 1 0 1 | 4.0045 | 22.18 | 2 | 57.8 | 7.2 | 3.1 | 0.3 |
| 0 0 4 | 3.9045 | 22.76 | 2 | 69.4 | 9.9 | 18.2 | 10.2 |
| 1 0 −2 | 3.7298 | 23.84 | 2 | 101.9 | 19.3 | 1.9 | 0.1 |
| 1 1 2 | 3.7260 | 23.86 | 2 | 69.5 | 9.0 | 20.9 | 12.3 |
| 1 −1 0 | 3.6424 | 24.42 | 2 | 59.5 | 6.3 | 27.1 | 19.7 |
| 1 0 2 | 3.6374 | 24.45 | 2 | 119.0 | 24.9 | 37.4 | 37.7 |
| −1 1 1 | 3.6323 | 24.49 | 2 | 78.2 | 10.8 | 8.9 | 2.1 |
| 1 1 −2 | 3.5499 | 25.06 | 2 | 103.7 | 18.0 | 44.9 | 51.8 |
| 1 2 1 | 3.5187 | 25.29 | 2 | 92.1 | 13.9 | 14.9 | 5.6 |
| 1 2 0 | 3.5082 | 25.37 | 2 | 39.1 | 2.5 | 20.3 | 10.3 |
| 1 −1 1 | 3.4678 | 25.67 | 2 | 38.0 | 2.3 | 39.3 | 37.8 |
| 0 2 4 | 3.4595 | 25.73 | 2 | 117.5 | 21.9 | 50.4 | 61.9 |
| −1 1 2 | 3.4419 | 25.87 | 2 | 25.4 | 1.0 | 17.3 | 7.3 |
| 0 3 1 | 3.4132 | 26.09 | 2 | 38.4 | 2.3 | 43.8 | 45.7 |
| 0 1 −4 | 3.3978 | 26.21 | 2 | 124.8 | 23.7 | 47.1 | 52.3 |
| 1 2 2 | 3.3618 | 26.49 | 2 | 72.2 | 7.8 | 31.4 | 22.7 |
| 0 3 2 | 3.3357 | 26.70 | 2 | 187.8 | 51.6 | 33.9 | 26.1 |
| 1 2 −1 | 3.3345 | 26.71 | 2 | 80.9 | 9.6 | 43.0 | 42.1 |
| 0 3 0 | 3.3333 | 26.72 | 2 | 243.3 | 86.5 | 55.9 | 70.9 |
| 1 1 3 | 3.3205 | 26.83 | 2 | 82.6 | 9.9 | 9.3 | 1.9 |
| 1 0 −3 | 3.3067 | 26.94 | 2 | 109.0 | 17.1 | 21.3 | 10.1 |
| 0 2 −3 | 3.2716 | 27.24 | 2 | 181.5 | 46.2 | 34.0 | 25.3 |
| 0 1 5 | 3.1828 | 28.01 | 2 | 154.2 | 31.4 | 59.9 | 74.4 |
| 1 −1 2 | 3.1761 | 28.07 | 2 | 103.1 | 14.0 | 31.9 | 21.0 |
| −1 1 3 | 3.1430 | 28.37 | 2 | 252.2 | 81.9 | 70.3 | 100.0 |
| 0 3 3 | 3.1295 | 28.50 | 2 | 42.6 | 2.3 | 19.7 | 7.8 |
| 0 3 −1 | 3.1255 | 28.54 | 2 | 135.9 | 23.5 | 17.9 | 6.4 |
| 0 0 5 | 3.1236 | 28.55 | 2 | 158.2 | 31.8 | 24.7 | 12.2 |
| 1 2 3 | 3.0950 | 28.82 | 2 | 283.5 | 100.0 | 68.6 | 92.3 |
| 1 2 −2 | 3.0596 | 29.16 | 2 | 130.9 | 20.8 | 34.0 | 22.2 |
| −1 2 1 | 3.0004 | 29.75 | 2 | 91.8 | 9.8 | 33.0 | 20.1 |
| 1 −2 0 | 2.9693 | 30.07 | 2 | 92.5 | 9.7 | 30.1 | 16.5 |
| −1 2 2 | 2.9242 | 30.55 | 2 | 187.0 | 38.4 | 39.9 | 28.0 |
| 1 1 4 | 2.9165 | 30.63 | 2 | 168.5 | 31.0 | 37.4 | 24.5 |
| 1 0 −4 | 2.8961 | 30.85 | 2 | 178.6 | 34.3 | 33.9 | 19.9 |
| 1 3 1 | 2.8871 | 30.95 | 2 | 86.2 | 7.9 | 37.5 | 24.1 |
| 0 3 4 | 2.8567 | 31.29 | 2 | 34.2 | 1.2 | 23.3 | 9.1 |
| 0 3 −2 | 2.8521 | 31.34 | 2 | 83.7 | 7.3 | 23.0 | 8.9 |
| 1 3 0 | 2.8489 | 31.37 | 2 | 92.2 | 8.8 | 17.5 | 5.1 |
| 1 −1 3 | 2.8477 | 31.39 | 2 | 162.3 | 27.3 | 63.9 | 68.3 |
| 1 −2 1 | 2.8404 | 31.47 | 2 | 88.6 | 8.1 | 27.4 | 12.5 |
| 1 3 2 | 2.8292 | 31.60 | 2 | 160.1 | 26.2 | 25.6 | 10.9 |
| 0 1 −5 | 2.8142 | 31.77 | 2 | 137.7 | 19.2 | 37.3 | 22.7 |
| 1 0 4 | 2.8102 | 31.82 | 2 | 86.5 | 7.5 | 12.7 | 2.6 |
| 0 2 −4 | 2.7991 | 31.95 | 2 | 162.7 | 26.4 | 26.6 | 11.5 |
| −1 2 3 | 2.7628 | 32.38 | 2 | 169.8 | 28.0 | 14.2 | 3.2 |
| 1 2 −3 | 2.7534 | 32.49 | 2 | 136.4 | 17.9 | 69.7 | 76.2 |
| 1 1 −4 | 2.7502 | 32.53 | 2 | 86.0 | 7.1 | 6.8 | 0.7 |
| 1 3 −1 | 2.7251 | 32.84 | 2 | 128.7 | 15.6 | 33.5 | 17.3 |
| 1 3 3 | 2.6911 | 33.27 | 2 | 137.0 | 17.2 | 12.3 | 2.3 |
| 0 1 6 | 2.6626 | 33.63 | 2 | 25.1 | 0.6 | 25.3 | 9.4 |
| 1 −2 2 | 2.6473 | 33.83 | 2 | 162.3 | 23.2 | 37.6 | 20.6 |
| 0 3 5 | 2.5720 | 34.85 | 2 | 93.1 | 7.2 | 19.5 | 5.2 |
| 0 4 1 | 2.5558 | 35.08 | 2 | 57.6 | 2.7 | 26.6 | 9.7 |
| 1 3 −2 | 2.5458 | 35.22 | 2 | 100.0 | 8.1 | 11.9 | 1.9 |
| 0 4 2 | 2.5452 | 35.23 | 2 | 132.3 | 14.1 | 25.8 | 9.0 |
| 0 2 6 | 2.5439 | 35.25 | 2 | 69.7 | 3.9 | 37.5 | 19.0 |
| 1 0 −5 | 2.5384 | 35.33 | 2 | 94.2 | 7.1 | 13.8 | 2.6 |
| 0 4 0 | 2.5000 | 35.89 | 2 | 66.9 | 3.5 | 32.7 | 13.9 |
| 1 0 5 | 2.4660 | 36.40 | 2 | 98.0 | 7.2 | 6.1 | 0.5 |
| 0 1 −6 | 2.3965 | 37.50 | 2 | 118.4 | 9.9 | 25.5 | 7.8 |
| 0 4 4 | 2.3472 | 38.32 | 2 | 73.1 | 3.6 | 25.7 | 7.6 |
| 0 3 6 | 2.3064 | 39.02 | 2 | 69.1 | 3.1 | 37.3 | 15.6 |
| 0 3 −4 | 2.3023 | 39.09 | 2 | 125.2 | 10.1 | 1.7 | 0.0 |
| 0 1 7 | 2.2846 | 39.41 | 2 | 103.9 | 6.8 | 23.7 | 6.2 |
| 1 4 3 | 2.2835 | 39.43 | 2 | 108.0 | 7.3 | 22.5 | 5.6 |
| −1 3 4 | 2.2344 | 40.33 | 2 | 106.5 | 6.8 | 21.0 | 4.6 |
| −1 1 6 | 2.2312 | 40.39 | 2 | 127.2 | 9.7 | 14.3 | 2.2 |
| 0 2 7 | 2.2233 | 40.54 | 2 | 106.0 | 6.6 | 32.0 | 10.7 |
| 0 4 5 | 2.1959 | 41.07 | 2 | 178.8 | 18.4 | 40.7 | 16.9 |
| 1 0 6 | 2.1797 | 41.39 | 2 | 143.6 | 11.7 | 23.7 | 5.7 |
| 1 1 −6 | 2.1424 | 42.14 | 2 | 109.3 | 6.5 | 14.9 | 2.2 |
| 2 1 0 | 2.1164 | 42.69 | 2 | 351.1 | 65.0 | 66.0 | 41.6 |
| 0 4 −3 | 2.0853 | 43.36 | 2 | 190.0 | 18.4 | 31.9 | 9.4 |
| −1 4 2 | 2.0327 | 44.54 | 2 | 122.7 | 7.2 | 22.0 | 4.3 |
| 1 1 7 | 2.0106 | 45.05 | 2 | 171.5 | 13.7 | 27.7 | 6.6 |
| 1 −4 0 | 2.0020 | 45.26 | 2 | 151.8 | 10.7 | 19.5 | 3.3 |
| 1 2 7 | 1.9999 | 45.31 | 2 | 156.1 | 11.2 | 21.5 | 4.0 |
| 1 0 −7 | 1.9931 | 45.47 | 2 | 228.4 | 23.9 | 30.8 | 8.1 |
| −1 3 6 | 1.9466 | 46.62 | 2 | 134.5 | 7.8 | 30.3 | 7.5 |
| 1 5 3 | 1.9408 | 46.77 | 2 | 210.8 | 19.1 | 36.3 | 10.8 |
| 1 −4 1 | 1.9406 | 46.77 | 2 | 95.7 | 3.9 | 37.8 | 11.6 |
| 1 5 0 | 1.9348 | 46.92 | 2 | 148.7 | 9.4 | 13.6 | 1.5 |
| 0 4 −4 | 1.9256 | 47.16 | 2 | 97.9 | 4.0 | 29.6 | 7.0 |
| 1 4 6 | 1.9168 | 47.39 | 2 | 144.1 | 8.6 | 24.3 | 4.7 |
| 1 1 −7 | 1.9139 | 47.47 | 2 | 150.5 | 9.4 | 23.3 | 4.3 |
| 0 2 −7 | 1.8917 | 48.06 | 2 | 96.7 | 3.8 | 42.7 | 14.2 |
| 1 5 −1 | 1.8762 | 48.48 | 2 | 110.4 | 4.8 | 36.4 | 10.2 |
| 2 1 4 | 1.8724 | 48.58 | 2 | 84.6 | 2.8 | 33.1 | 8.4 |
| 1 −4 2 | 1.8576 | 49.00 | 2 | 134.9 | 7.0 | 19.8 | 3.0 |
| 1 −2 6 | 1.8269 | 49.88 | 2 | 93.1 | 3.2 | 31.3 | 7.2 |
| 2 −2 0 | 1.8212 | 50.04 | 2 | 158.1 | 9.2 | 46.6 | 15.8 |
| 1 −1 7 | 1.8196 | 50.09 | 2 | 110.0 | 4.4 | 29.9 | 6.5 |
| 2 0 4 | 1.8187 | 50.12 | 2 | 52.9 | 1.0 | 40.9 | 12.1 |
| −2 1 4 | 1.8179 | 50.14 | 2 | 70.9 | 1.8 | 34.5 | 8.6 |
| −1 3 7 | 1.8018 | 50.62 | 2 | 124.9 | 5.6 | 40.0 | 11.4 |
| 1 5 −2 | 1.7983 | 50.73 | 2 | 170.3 | 10.4 | 16.8 | 2.0 |
| 1 3 −6 | 1.7822 | 51.22 | 2 | 65.0 | 1.5 | 37.1 | 9.6 |
| 0 5 6 | 1.7819 | 51.23 | 2 | 88.3 | 2.7 | 30.5 | 6.5 |
| 1 4 7 | 1.7807 | 51.26 | 2 | 94.3 | 3.1 | 37.0 | 9.5 |
| 0 1 9 | 1.7753 | 51.43 | 2 | 110.7 | 4.2 | 41.1 | 11.7 |
| 2 2 −4 | 1.7750 | 51.44 | 2 | 120.0 | 5.0 | 39.1 | 10.6 |
| 2 4 1 | 1.7679 | 51.66 | 2 | 21.2 | 0.2 | 33.9 | 7.9 |
| 2 1 5 | 1.7644 | 51.77 | 2 | 140.4 | 6.7 | 32.8 | 7.4 |
| 2 2 5 | 1.7640 | 51.78 | 2 | 72.1 | 1.8 | 31.3 | 6.7 |
| 2 0 −5 | 1.7607 | 51.89 | 2 | 122.4 | 5.1 | 49.7 | 16.9 |
| −1 2 8 | 1.7560 | 52.04 | 2 | 96.0 | 3.1 | 33.3 | 7.6 |
| 2 4 0 | 1.7541 | 52.10 | 2 | 168.1 | 9.5 | 54.0 | 19.8 |
| 0 0 9 | 1.7353 | 52.70 | 2 | 84.9 | 2.4 | 31.5 | 6.6 |
| 1 4 −5 | 1.7197 | 53.22 | 2 | 103.6 | 3.4 | 34.0 | 7.6 |
| −1 5 3 | 1.7141 | 53.41 | 2 | 114.7 | 4.2 | 32.6 | 6.9 |
| 2 0 5 | 1.7123 | 53.47 | 2 | 118.7 | 4.5 | 40.3 | 10.6 |
| 0 6 2 | 1.7066 | 53.66 | 2 | 100.2 | 3.1 | 40.0 | 10.4 |
| 0 6 3 | 1.6968 | 54.00 | 2 | 96.0 | 2.9 | 44.6 | 12.8 |
| −1 5 4 | 1.6799 | 54.58 | 2 | 121.1 | 4.4 | 34.1 | 7.3 |
| 2 2 −5 | 1.6714 | 54.89 | 2 | 34.1 | 0.3 | 33.0 | 6.8 |
| 1 6 3 | 1.6686 | 54.99 | 2 | 82.2 | 2.0 | 34.4 | 7.4 |
| 0 6 0 | 1.6666 | 55.06 | 2 | 76.5 | 1.7 | 34.3 | 7.3 |
| −2 1 6 | 1.6322 | 56.32 | 2 | 21.0 | 0.1 | 37.2 | 8.3 |
| 2 4 5 | 1.6187 | 56.83 | 2 | 99.5 | 2.7 | 34.2 | 6.9 |
| 1 6 −1 | 1.6037 | 57.41 | 2 | 74.0 | 1.5 | 42.0 | 10.3 |
| −2 3 4 | 1.5957 | 57.73 | 2 | 59.8 | 1.0 | 34.7 | 7.0 |
| 1 4 −6 | 1.5945 | 57.78 | 2 | 106.6 | 3.0 | 47.6 | 13.1 |
| 2 2 −6 | 1.5680 | 58.85 | 2 | 119.1 | 3.6 | 39.0 | 8.5 |
| 1 −4 5 | 1.5585 | 59.24 | 2 | 88.2 | 2.0 | 51.9 | 14.9 |
| 2 4 6 | 1.5475 | 59.70 | 2 | 101.0 | 2.5 | 49.5 | 13.4 |
| −2 3 5 | 1.5439 | 59.86 | 2 | 141.5 | 4.9 | 38.5 | 8.1 |
| 0 2 −9 | 1.5400 | 60.03 | 2 | 108.4 | 2.9 | 42.0 | 9.6 |
| −2 1 7 | 1.5356 | 60.21 | 2 | 105.1 | 2.7 | 42.0 | 9.6 |
| 1 3 10 | 1.4748 | 62.97 | 2 | 103.4 | 2.3 | 38.2 | 7.4 |
| 1 0 10 | 1.4486 | 64.25 | 2 | 124.6 | 3.3 | 45.6 | 10.2 |
| 1 1 −10 | 1.4321 | 65.08 | 2 | 112.3 | 2.6 | 40.6 | 8.0 |
| 2 −1 7 | 1.4307 | 65.15 | 2 | 64.2 | 0.8 | 39.6 | 7.6 |
| 1 6 8 | 1.4049 | 66.50 | 2 | 93.1 | 1.7 | 39.8 | 7.4 |
| −1 6 6 | 1.4024 | 66.63 | 2 | 96.9 | 1.8 | 52.7 | 13.0 |
| 2 2 9 | 1.3655 | 68.68 | 2 | 112.0 | 2.3 | 39.7 | 7.1 |
| 3 0 −3 | 1.3551 | 69.28 | 2 | 105.5 | 2.0 | 44.5 | 8.8 |
| 3 3 3 | 1.3434 | 69.97 | 2 | 153.7 | 4.1 | 53.1 | 12.3 |

### Limits

As a test, six supercells were drawn from the harmonic phonons' own distribution of displacements, with zero-point motion. This is the rms force that the harmonic constants miss in them, as a share of the whole, at the first of 100, 300 and 600 K where it passes 40%. The test's supercell is smaller than the phonons', and has harmonic constants of its own. A large share need not shift an element's mean frequency much.

| T (K) | All atoms of S21 | K | Mn | Se | Br |
| --- | --- | --- | --- | --- | --- |
| 600 | 51% | 62% | 46% | 39% | 54% |

Texture, absorption, anomalous scattering and diffuse scattering are left out. The neutron pattern is the nuclei's alone, with no magnetic lines. In S21 51% of the rms force at 600 K isn't harmonic, so its values at that temperature and above are rough. No separate long-range electric term is added to the phonons, so the splitting of longitudinal from transverse optical modes is missing at Γ and rough near it. Fluorescence from Mn would raise the background at this wavelength (copper Kα₁).

Relaxed in the learned potential, S21 has the same structure as S57, with no atom over 0.01 Å from its counterpart. So the thermal motion and expansion here are that one structure's, and can't tell those polymorphs apart.

## Local structure and the atoms' vibrations of polymorph S21

The phonons here are calculated in the learned interatomic potential that was used for the structure search.

Total scattering and X-ray absorption fine structure see distances between atoms, blurred by vibration. Neighbours tend to move together, so the blur is less than their separate motions would give. For two atoms joined by the unit vector d, the mean square relative displacement is σ² = d·U₁·d + d·U₂·d − 2⟨(d·u₁)(d·u₂)⟩, where U is an atom's own mean square displacement and the last term is summed over all the phonons with their phases.

### Polymorph S21

The phonons are the learned potential's, from a supercell of 1452 atoms and a mesh of 20×8×6 wave vectors. Distances are those of its static structure, with no thermal expansion.

#### Near contacts

Each row is a set of contacts that symmetry makes equal, in the first shell of its two elements. Two elements are listed if their shortest distance is within 1.25 times the larger of their nearest-neighbour distances. A shell ends at the widest gap in their distances that begins within 1.35 times the shortest. σ² is in Å². The last column is the share of the two atoms' separate motion at 300 K that their moving together removes.

| Pair | Length (Å) | In the primitive cell | σ² at 20 K | σ² at 100 K | σ² at 200 K | σ² at 300 K | σ² at 450 K | σ² at 600 K | Correlation |
| --- | --- | --- | --- | --- | --- | --- | --- | --- | --- |
| K–Se | 3.351 | 1 | 0.0056 | 0.0096 | 0.0171 | 0.0250 | 0.0371 | 0.0492 | 50% |
| K–Se | 3.359 | 1 | 0.0057 | 0.0095 | 0.0168 | 0.0246 | 0.0365 | 0.0484 | 44% |
| K–Se | 3.395 | 1 | 0.0060 | 0.0101 | 0.0181 | 0.0266 | 0.0394 | 0.0524 | 40% |
| K–Se | 3.441 | 1 | 0.0065 | 0.0124 | 0.0226 | 0.0333 | 0.0495 | 0.0658 | 40% |
| K–Se | 3.755 | 1 | 0.0105 | 0.0273 | 0.0524 | 0.0780 | 0.1166 | 0.1553 | 4% |
| K–Se | 3.859 | 1 | 0.0092 | 0.0228 | 0.0433 | 0.0644 | 0.0961 | 0.1280 | 2% |
| K–Se | 4.235 | 1 | 0.0099 | 0.0258 | 0.0493 | 0.0733 | 0.1096 | 0.1459 | 3% |
| K–Br | 3.126 | 1 | 0.0045 | 0.0065 | 0.0108 | 0.0156 | 0.0230 | 0.0304 | 72% |
| K–Br | 3.153 | 1 | 0.0047 | 0.0066 | 0.0110 | 0.0159 | 0.0234 | 0.0310 | 65% |
| K–Br | 3.166 | 1 | 0.0047 | 0.0067 | 0.0112 | 0.0162 | 0.0239 | 0.0317 | 64% |
| K–Br | 3.186 | 1 | 0.0049 | 0.0071 | 0.0121 | 0.0176 | 0.0259 | 0.0344 | 63% |
| K–Br | 3.200 | 1 | 0.0051 | 0.0075 | 0.0129 | 0.0188 | 0.0278 | 0.0368 | 63% |
| K–Br | 3.218 | 1 | 0.0054 | 0.0082 | 0.0142 | 0.0207 | 0.0307 | 0.0407 | 60% |
| K–Br | 3.234 | 1 | 0.0055 | 0.0085 | 0.0149 | 0.0217 | 0.0321 | 0.0426 | 58% |
| K–Br | 3.244 | 1 | 0.0057 | 0.0090 | 0.0158 | 0.0231 | 0.0342 | 0.0454 | 61% |
| K–Br | 3.246 | 1 | 0.0055 | 0.0087 | 0.0152 | 0.0221 | 0.0327 | 0.0434 | 59% |
| K–Br | 3.255 | 1 | 0.0057 | 0.0090 | 0.0158 | 0.0230 | 0.0341 | 0.0453 | 60% |
| K–Br | 3.255 | 1 | 0.0060 | 0.0099 | 0.0176 | 0.0257 | 0.0382 | 0.0507 | 64% |
| K–Br | 3.269 | 1 | 0.0056 | 0.0092 | 0.0163 | 0.0238 | 0.0352 | 0.0467 | 56% |
| K–Br | 3.274 | 1 | 0.0057 | 0.0094 | 0.0167 | 0.0244 | 0.0362 | 0.0480 | 52% |
| K–Br | 3.291 | 1 | 0.0059 | 0.0096 | 0.0170 | 0.0249 | 0.0369 | 0.0490 | 54% |
| K–Br | 3.296 | 1 | 0.0063 | 0.0109 | 0.0197 | 0.0289 | 0.0429 | 0.0570 | 58% |
| K–Br | 3.310 | 1 | 0.0063 | 0.0107 | 0.0191 | 0.0281 | 0.0417 | 0.0554 | 53% |
| K–Br | 3.317 | 1 | 0.0060 | 0.0103 | 0.0184 | 0.0269 | 0.0399 | 0.0530 | 50% |
| K–Br | 3.327 | 1 | 0.0061 | 0.0105 | 0.0188 | 0.0276 | 0.0410 | 0.0545 | 46% |
| K–Br | 3.334 | 1 | 0.0068 | 0.0125 | 0.0227 | 0.0334 | 0.0497 | 0.0661 | 58% |
| K–Br | 3.344 | 1 | 0.0063 | 0.0109 | 0.0196 | 0.0288 | 0.0428 | 0.0569 | 46% |
| K–Br | 3.356 | 1 | 0.0066 | 0.0118 | 0.0215 | 0.0316 | 0.0470 | 0.0624 | 48% |
| K–Br | 3.357 | 1 | 0.0066 | 0.0116 | 0.0209 | 0.0308 | 0.0457 | 0.0608 | 46% |
| K–Br | 3.369 | 1 | 0.0069 | 0.0126 | 0.0231 | 0.0340 | 0.0506 | 0.0672 | 46% |
| K–Br | 3.378 | 1 | 0.0074 | 0.0146 | 0.0269 | 0.0397 | 0.0591 | 0.0787 | 48% |
| K–Br | 3.381 | 1 | 0.0067 | 0.0128 | 0.0233 | 0.0343 | 0.0511 | 0.0679 | 44% |
| K–Br | 3.391 | 1 | 0.0070 | 0.0129 | 0.0237 | 0.0349 | 0.0519 | 0.0690 | 42% |
| K–Br | 3.414 | 1 | 0.0069 | 0.0131 | 0.0241 | 0.0355 | 0.0528 | 0.0702 | 39% |
| K–Br | 3.439 | 1 | 0.0083 | 0.0176 | 0.0330 | 0.0488 | 0.0728 | 0.0969 | 37% |
| K–Br | 3.475 | 1 | 0.0076 | 0.0159 | 0.0297 | 0.0439 | 0.0654 | 0.0870 | 31% |
| K–Br | 4.026 | 1 | 0.0109 | 0.0290 | 0.0559 | 0.0831 | 0.1243 | 0.1655 | 6% |
| K–Br | 4.161 | 1 | 0.0110 | 0.0297 | 0.0572 | 0.0852 | 0.1274 | 0.1696 | −3% |
| Mn–Se | 2.510 | 1 | 0.0023 | 0.0026 | 0.0037 | 0.0050 | 0.0072 | 0.0094 | 92% |
| Mn–Se | 2.535 | 1 | 0.0025 | 0.0028 | 0.0040 | 0.0055 | 0.0079 | 0.0104 | 84% |
| Mn–Se | 2.536 | 1 | 0.0025 | 0.0028 | 0.0040 | 0.0055 | 0.0080 | 0.0105 | 83% |
| Mn–Se | 2.548 | 1 | 0.0025 | 0.0028 | 0.0041 | 0.0056 | 0.0081 | 0.0107 | 85% |
| Mn–Se | 2.549 | 1 | 0.0025 | 0.0029 | 0.0042 | 0.0058 | 0.0084 | 0.0110 | 87% |
| Mn–Se | 2.555 | 1 | 0.0025 | 0.0029 | 0.0042 | 0.0058 | 0.0083 | 0.0110 | 85% |
| Mn–Se | 2.569 | 1 | 0.0026 | 0.0031 | 0.0047 | 0.0065 | 0.0094 | 0.0124 | 86% |
| Mn–Se | 2.582 | 1 | 0.0028 | 0.0034 | 0.0052 | 0.0073 | 0.0106 | 0.0140 | 81% |
| Mn–Se | 2.652 | 1 | 0.0032 | 0.0042 | 0.0067 | 0.0095 | 0.0139 | 0.0184 | 77% |
| Mn–Se | 2.732 | 1 | 0.0037 | 0.0056 | 0.0095 | 0.0137 | 0.0202 | 0.0267 | 65% |
| Mn–Br | 2.507 | 1 | 0.0024 | 0.0027 | 0.0038 | 0.0052 | 0.0075 | 0.0099 | 90% |
| Mn–Br | 2.511 | 1 | 0.0024 | 0.0027 | 0.0039 | 0.0053 | 0.0076 | 0.0100 | 91% |
| Mn–Br | 2.527 | 1 | 0.0025 | 0.0029 | 0.0042 | 0.0058 | 0.0084 | 0.0110 | 88% |
| Mn–Br | 2.542 | 1 | 0.0026 | 0.0029 | 0.0043 | 0.0059 | 0.0085 | 0.0112 | 86% |
| Mn–Br | 2.549 | 1 | 0.0026 | 0.0030 | 0.0044 | 0.0061 | 0.0088 | 0.0116 | 85% |
| Mn–Br | 2.559 | 1 | 0.0026 | 0.0030 | 0.0045 | 0.0063 | 0.0091 | 0.0119 | 85% |
| Mn–Br | 2.560 | 1 | 0.0027 | 0.0031 | 0.0047 | 0.0065 | 0.0094 | 0.0124 | 88% |
| Mn–Br | 2.567 | 1 | 0.0027 | 0.0031 | 0.0047 | 0.0065 | 0.0094 | 0.0124 | 85% |
| Mn–Br | 2.624 | 1 | 0.0032 | 0.0041 | 0.0066 | 0.0093 | 0.0137 | 0.0181 | 81% |
| Mn–Br | 2.669 | 1 | 0.0034 | 0.0046 | 0.0075 | 0.0108 | 0.0158 | 0.0209 | 74% |
| Mn–Br | 2.726 | 1 | 0.0040 | 0.0057 | 0.0098 | 0.0142 | 0.0209 | 0.0277 | 67% |

Where a shell is narrow, a measurement sees its thermal σ² and the static variance of its lengths added together. By kind, and split at any gap of over 0.2 Å, these are:

| Pair | Contacts in the primitive cell | Mean length (Å) | Static variance (Å²) | Thermal σ² at 20 K (Å²) | At 300 K | Range of lengths (Å) | Range of σ² at 300 K |
| --- | --- | --- | --- | --- | --- | --- | --- |
| K–Se from 3.35 Å | 4 | 3.386 | 0.0013 | 0.0060 | 0.0274 | 3.351 to 3.441 | 0.0246 to 0.0333 |
| K–Se from 3.75 Å | 2 | 3.807 | 0.0027 | 0.0098 | 0.0712 | 3.755 to 3.859 | 0.0644 to 0.0780 |
| K–Se from 4.24 Å | 1 | 4.235 | 0.0000 | 0.0099 | 0.0733 | 4.235 to 4.235 | 0.0733 to 0.0733 |
| K–Br from 3.13 Å | 29 | 3.297 | 0.0074 | 0.0061 | 0.0276 | 3.126 to 3.475 | 0.0156 to 0.0488 |
| K–Br from 4.03 Å | 2 | 4.093 | 0.0046 | 0.0110 | 0.0842 | 4.026 to 4.161 | 0.0831 to 0.0852 |
| Mn–Se | 10 | 2.577 | 0.0040 | 0.0027 | 0.0070 | 2.510 to 2.732 | 0.0050 to 0.0137 |
| Mn–Br | 11 | 2.576 | 0.0043 | 0.0028 | 0.0074 | 2.507 to 2.726 | 0.0052 to 0.0142 |

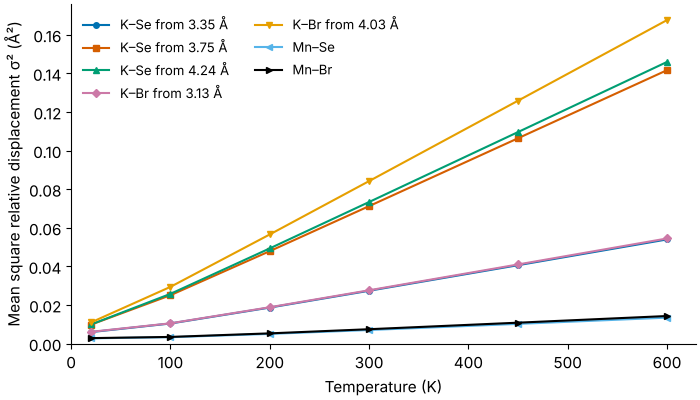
The mean σ² of each kind of near contact in S21. A stiff bond has a small value that rises slowly.

#### Pair distribution

Every pair within 13.5 Å adds a Gaussian of variance σ² at its distance. With ρᵢⱼ(r) the pairs of two elements per Å and per atom, each counted from both of its atoms, ρ the atoms per Å³ and w an element's weight, G(r) = Σ wᵢ·wⱼ·ρᵢⱼ(r)/(⟨w⟩²·r) − 4πr·ρ. Here ρ = 1/30.008. For X-rays w is taken as the atomic number, and for neutrons it is the natural element's scattering length in pymatgen's table. That length is negative for Mn, whose pairs with the other elements give negative peaks. At 300 K, in 1/Å²:

| r (Å) | X-rays | neutrons |
| --- | --- | --- |
| 1.20 | −0.50 | −0.50 |
| 1.30 | −0.54 | −0.54 |
| 1.40 | −0.59 | −0.59 |
| 1.50 | −0.63 | −0.63 |
| 1.60 | −0.67 | −0.67 |
| 1.70 | −0.71 | −0.71 |
| 1.80 | −0.75 | −0.75 |
| 1.90 | −0.80 | −0.80 |
| 2.00 | −0.84 | −0.84 |
| 2.10 | −0.88 | −0.88 |
| 2.20 | −0.92 | −0.92 |
| 2.30 | −0.94 | −1.01 |
| 2.40 | −0.37 | −2.13 |
| 2.50 | 1.75 | −6.07 |
| 2.60 | 1.64 | −6.00 |
| 2.70 | −0.12 | −2.92 |
| 2.80 | −0.81 | −1.72 |
| 2.90 | −0.99 | −1.12 |
| 3.00 | −0.80 | −0.36 |
| 3.10 | −0.31 | 0.77 |
| 3.20 | 0.15 | 1.76 |
| 3.30 | 0.26 | 1.98 |
| 3.40 | 0.02 | 1.46 |
| 3.50 | −0.27 | 0.81 |
| 3.60 | −0.30 | 0.74 |
| 3.70 | 0.06 | 1.44 |
| 3.80 | 0.64 | 2.51 |
| 3.90 | 1.18 | 3.34 |
| 4.00 | 1.59 | 3.98 |
| 4.10 | 1.83 | 4.50 |
| 4.20 | 1.69 | 4.30 |
| 4.30 | 1.10 | 2.95 |
| 4.40 | 0.37 | 1.03 |
| 4.50 | −0.14 | −0.55 |
| 4.60 | −0.30 | −1.40 |
| 4.70 | −0.28 | −1.69 |
| 4.80 | −0.28 | −1.79 |
| 4.90 | −0.41 | −1.93 |
| 5.00 | −0.61 | −2.07 |
| 5.10 | −0.79 | −2.01 |
| 5.20 | −0.91 | −1.68 |
| 5.30 | −0.96 | −1.26 |
| 5.40 | −0.94 | −0.99 |
| 5.50 | −0.83 | −0.94 |
| 5.60 | −0.68 | −0.98 |
| 5.70 | −0.56 | −0.98 |
| 5.80 | −0.46 | −0.92 |
| 5.90 | −0.35 | −0.85 |
| 6.00 | −0.18 | −0.82 |
| 6.10 | 0.03 | −0.78 |
| 6.20 | 0.28 | −0.74 |
| 6.30 | 0.52 | −0.72 |
| 6.40 | 0.69 | −0.62 |
| 6.50 | 0.71 | −0.24 |
| 6.60 | 0.64 | 0.45 |
| 6.70 | 0.57 | 1.20 |
| 6.80 | 0.50 | 1.69 |
| 6.90 | 0.41 | 1.82 |
| 7.00 | 0.34 | 1.69 |
| 7.10 | 0.28 | 1.46 |
| 7.20 | 0.21 | 1.23 |
| 7.30 | 0.12 | 1.05 |
| 7.40 | 0.04 | 0.91 |
| 7.50 | −0.05 | 0.78 |
| 7.60 | −0.16 | 0.60 |
| 7.70 | −0.26 | 0.32 |
| 7.80 | −0.36 | −0.06 |
| 7.90 | −0.42 | −0.42 |
| 8.00 | −0.43 | −0.63 |

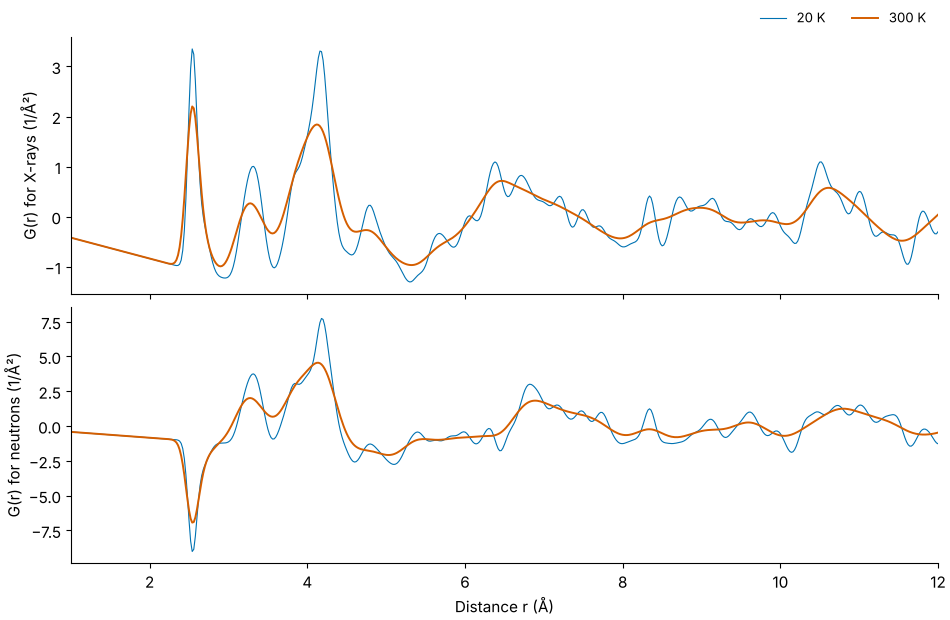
The reduced pair distribution function of S21 at 20 and 300 K, weighted for X-rays and for neutrons. The peaks' widths come from harmonic vibration alone, with no instrument's blur.

#### Kinetic energies and isotopes

An atom's kinetic energy K is half of its share of every mode's energy, and its mean force constant is its mass times its mean square angular frequency. K exceeds the classical 3kT/2 by an amount that, when hot, goes as the force constant over the mass, so among one element's sites the stiffest draws the heavy isotopes most. Modes too soft to count elsewhere are given their classical energy here. For a nominal isotope one unit heavier than the element's mean mass m, whether or not it has one, ln β = (K/kT − 3/2)/(m + 1), to first order in the mass. For the first site below at 300 K that is (39.590/25.852 − 1.5)/(39.10 + 1) = 0.78×10⁻³. Between two phases at equilibrium the difference of their 1000 ln β is the vibrational part of the fractionation, per thousand. In the heaviest elements the nucleus's size matters more.

| Element | Atoms | Nearest neighbour (Å) | K at 20 K (meV) | K at 300 K | K at 600 K | Force constant (N/m) | 1000 ln β at 300 K | At 600 K |
| --- | --- | --- | --- | --- | --- | --- | --- | --- |
| K | 1 | 3.291 | 9.437 | 39.590 | 77.963 | 25 | 0.78 | 0.20 |
| K | 1 | 3.218 | 10.085 | 39.719 | 78.029 | 29 | 0.91 | 0.23 |
| K | 1 | 3.126 | 11.475 | 40.008 | 78.175 | 38 | 1.19 | 0.30 |
| K | 1 | 3.166 | 10.041 | 39.750 | 78.044 | 30 | 0.94 | 0.24 |
| K | 1 | 3.244 | 9.514 | 39.613 | 77.975 | 26 | 0.81 | 0.20 |
| Mn | 1 | 2.527 | 14.571 | 40.952 | 78.657 | 96 | 1.50 | 0.38 |
| Mn | 1 | 2.624 | 12.647 | 40.350 | 78.349 | 69 | 1.09 | 0.27 |
| Mn | 1 | 2.507 | 15.293 | 41.178 | 78.772 | 106 | 1.66 | 0.42 |
| Mn | 1 | 2.535 | 15.463 | 41.189 | 78.777 | 107 | 1.67 | 0.42 |
| Mn | 1 | 2.511 | 15.276 | 41.146 | 78.756 | 105 | 1.64 | 0.41 |
| Se | 1 | 2.549 | 12.384 | 40.381 | 78.366 | 102 | 0.78 | 0.20 |
| Se | 1 | 2.535 | 12.028 | 40.290 | 78.320 | 96 | 0.73 | 0.18 |
| Se | 1 | 2.510 | 12.305 | 40.406 | 78.379 | 103 | 0.79 | 0.20 |
| Br | 1 | 2.507 | 8.695 | 39.623 | 77.982 | 54 | 0.40 | 0.10 |
| Br | 1 | 2.559 | 9.039 | 39.706 | 78.024 | 59 | 0.44 | 0.11 |
| Br | 1 | 2.511 | 7.954 | 39.522 | 77.931 | 48 | 0.36 | 0.09 |
| Br | 1 | 2.624 | 9.097 | 39.593 | 77.965 | 52 | 0.39 | 0.10 |
| Br | 1 | 2.549 | 8.847 | 39.599 | 77.970 | 53 | 0.39 | 0.10 |
| Br | 1 | 2.542 | 9.078 | 39.644 | 77.992 | 55 | 0.41 | 0.10 |
| Br | 1 | 2.527 | 8.715 | 39.616 | 77.978 | 54 | 0.40 | 0.10 |
| Br | 1 | 2.560 | 8.379 | 39.521 | 77.930 | 47 | 0.36 | 0.09 |
| Br | 1 | 2.669 | 8.815 | 39.538 | 77.938 | 48 | 0.36 | 0.09 |

### Limits

As a test, six supercells were drawn from the harmonic phonons' own distribution of displacements, with zero-point motion. This is the rms force that the harmonic constants miss in them, as a share of the whole, at the first of 100, 300 and 600 K where it passes 40%. The test's supercell is smaller than the phonons', and has harmonic constants of its own. A large share need not shift an element's mean frequency much.

| T (K) | All atoms of S21 | K | Mn | Se | Br |
| --- | --- | --- | --- | --- | --- |
| 600 | 51% | 62% | 46% | 39% | 54% |

The motion is harmonic, so the peaks are symmetric. These values have no error bar of their own. The potential has no spins, so magnetic order, its heat capacity and its coupling to the lattice are left out. In S21 51% of the rms force at 600 K isn't harmonic, so its values at that temperature and above are rough. No separate long-range electric term is added to the phonons, so the splitting of longitudinal from transverse optical modes is missing at Γ and rough near it.

Relaxed in the learned potential, S21 has the same structure as S57, with no atom over 0.01 Å from its counterpart. So these values are that one structure's, and can't tell those polymorphs apart.

## Optical properties of K5Mn5Se3Br9 in polymorph S21

It is one ordered structure, in space group P1.

#### Set-up

The cell has 22 atoms, and these vectors in Å, which fix the axes x, y and z and all fractional coordinates: a₁ = (4.2119, -0.0031, 0.0047); a₂ = (1.7535, 10.1165, 0.0175); a₃ = (0.0761, 3.4549, 15.4702). The ground state is that of r²SCAN+rVV10 in VASP, at 600 eV on a 6×3×2 mesh, with 201 valence electrons. A Hubbard U − J of 1.6 eV on the d shell of Mn is added, as calculated in VASP for this composition, chosen within the range tried to match HSE06's moment, and the structure is kept as it was relaxed, without a U and with the relaxation's own spins. The spins are in the lowest collinear order that was found for a cell of 22 atoms, with opposed sublattices.

```
       N       E                     dE             d eps       ncg     rms          rms(c)
DAV:   1     0.399430708359E+04    0.39943E+04   -0.87482E+04 11248   0.182E+03
DAV:   2     0.612944298989E+03   -0.33814E+04   -0.32838E+04 18548   0.116E+03
DAV:   3    -0.196420736587E+03   -0.80937E+03   -0.77037E+03 19688   0.672E+02
DAV:   4    -0.345661218160E+03   -0.14924E+03   -0.14383E+03 19840   0.360E+02
DAV:   5    -0.372531262378E+03   -0.26870E+02   -0.25983E+02 19840   0.124E+02
DAV:   6    -0.379976723394E+03   -0.74455E+01   -0.71638E+01 19840   0.454E+01    0.477E+01
DAV:   7    -0.306737064141E+03    0.73240E+02   -0.17077E+02 17296   0.121E+02    0.140E+01
DAV:   8    -0.309389666423E+03   -0.26526E+01   -0.33121E+01 19840   0.452E+01    0.867E+00
DAV:   9    -0.309829679319E+03   -0.44001E+00   -0.14316E+01 18992   0.347E+01    0.481E+00
DAV:  10    -0.310096630570E+03   -0.26695E+00   -0.43282E+00 18984   0.139E+01    0.334E+00
DAV:  11    -0.310130781215E+03   -0.34151E-01   -0.15103E+00 17296   0.217E+01    0.124E+00
DAV:  12    -0.310170383936E+03   -0.39603E-01   -0.31321E-01 19528   0.429E+00    0.804E-01
DAV:  13    -0.310175439985E+03   -0.50560E-02   -0.10800E-01 19336   0.415E+00    0.484E-01
DAV:  14    -0.310178735755E+03   -0.32958E-02   -0.29571E-02 18740   0.169E+00    0.334E-01
DAV:  15    -0.310178863412E+03   -0.12766E-03   -0.13183E-02 19136   0.130E+00    0.139E-01
DAV:  16    -0.310178870488E+03   -0.70767E-05   -0.47363E-03 19176   0.619E-01    0.962E-02
DAV:  17    -0.310178338788E+03    0.53170E-03   -0.14565E-03 18456   0.427E-01    0.626E-02
DAV:  18    -0.310178191378E+03    0.14741E-03   -0.10113E-03 18380   0.280E-01    0.526E-02
DAV:  19    -0.310178181460E+03    0.99184E-05   -0.27609E-04 16080   0.161E-01    0.309E-02
DAV:  20    -0.310178081878E+03    0.99582E-04   -0.14429E-04 13820   0.248E-01    0.144E-02
DAV:  21    -0.310178068158E+03    0.13720E-04   -0.25795E-04 15176   0.158E-01    0.150E-02
DAV:  22    -0.310178070422E+03   -0.22647E-05   -0.10312E-04 14576   0.801E-02    0.928E-03
DAV:  23    -0.310178064467E+03    0.59559E-05   -0.64588E-06  8416   0.601E-02
   1 F= -.31017806E+03 E0= -.31017806E+03  d E =-.422628E-20  mag=     5.0001
```

Its density was then held while many empty bands were found on other meshes. ε₂ is the sum of the squared dipoles of all the vertical transitions at each energy, integrated by tetrahedra, and ε₁ follows from it by the Kramers–Kronig relation. This treats electrons and holes as independent, so it has no excitons, no local fields and no transitions that need a phonon. These are the optical run's main settings.

```
ENCUT = 600
NBANDS = 294
ISMEAR = -5
SIGMA = 0.03
ISPIN = 2
LDAU = True
LDAUL = -1 2 -1 -1
LDAUU = 0.0 1.6 0.0 0.0
METAGGA = R2SCAN
LUSE_VDW = True
BPARAM = 11.95
CPARAM = 0.0093
ICHARG = 11
LOPTICS = True
OMEGAMAX = 120
NEDOS = 12001
CSHIFT = 1e-06
```

#### Convergence

On the 4×2×1 mesh VASP's real part begins with the static tensor:

```
  frequency dependent      REAL DIELECTRIC FUNCTION (independent particle, no local field effects) density-density
     E(ev)        X           Y           Z          XY          YZ          ZX
    0.000000    3.909385    3.669060    3.683094   -0.019000    0.006872   -0.005732
```

On the 5×3×2 mesh VASP's real part begins with the static tensor:

```
  frequency dependent      REAL DIELECTRIC FUNCTION (independent particle, no local field effects) density-density
     E(ev)        X           Y           Z          XY          YZ          ZX
    0.000000    3.849932    3.664972    3.673249   -0.018739    0.005999   -0.005022
```

| Mesh | Distinct points | Bands | Complete to (eV) | Least direct gap (eV) | ε₁(0) along x | Along y | Along z | Mean |
| --- | --- | --- | --- | --- | --- | --- | --- | --- |
| 4×2×1 | 6 | 304 | 23.47 | 2.585 | 3.909 | 3.669 | 3.683 | 3.754 |
| 5×3×2 | 16 | 304 | 23.51 | 2.585 | 3.850 | 3.665 | 3.673 | 3.729 |

A run is complete up to its top band's lowest level, measured from the valence top. VASP rounds the number of bands up to suit its processors, so two meshes can have unlike numbers. The finer mesh is the one used from here on. As a check, the static limit was also summed directly from the dipoles at the mesh's points, as ε = 1 + (8π e²/V) Σ w r²/ΔE, where r² is the squared dipole as a mean over x, y and z, with e² = 14.400 eV Å, V = 659.03 Å³ and w each point's weight with its spins. That gives 3.732, against 3.729 from VASP. Up to 21 eV, where both runs are complete, this sum is 3.652 on the coarser mesh and 3.619 on the finer. The table shows how this sum and the oscillator strengths build up with the transitions' energy.

| Up to (eV) | ε₁(0) so far | Electrons' worth of strength |
| --- | --- | --- |
| 3 | 1.011 | 0.04 |
| 4 | 1.165 | 0.99 |
| 5 | 1.474 | 4.02 |
| 6 | 1.767 | 8.26 |
| 7 | 2.085 | 14.67 |
| 8 | 2.431 | 23.98 |
| 9 | 2.736 | 34.50 |
| 10 | 2.983 | 45.12 |
| 12 | 3.280 | 61.91 |
| 14 | 3.418 | 72.94 |
| 16 | 3.497 | 81.28 |
| 18 | 3.549 | 88.44 |
| 20 | 3.595 | 96.34 |
| 22 | 3.648 | 107.58 |
| 24 | 3.689 | 117.95 |
| 26 | 3.710 | 123.99 |
| 28 | 3.716 | 126.25 |
| 30 | 3.719 | 127.34 |
| all | 3.732 | 141.33 |

A complete set of bands would give about the cell's 201 electrons, so 60 are missing, all in transitions above 23.51 eV. One electron's strength at the energy ΔE adds (4π e² ħ²/mV)/ΔE² = 2.09 eV²/ΔE² to the static permittivity. So the permittivity here is too low, by at most 60 × 2.09/23.51² = 0.23, and by less as far as those transitions lie higher.

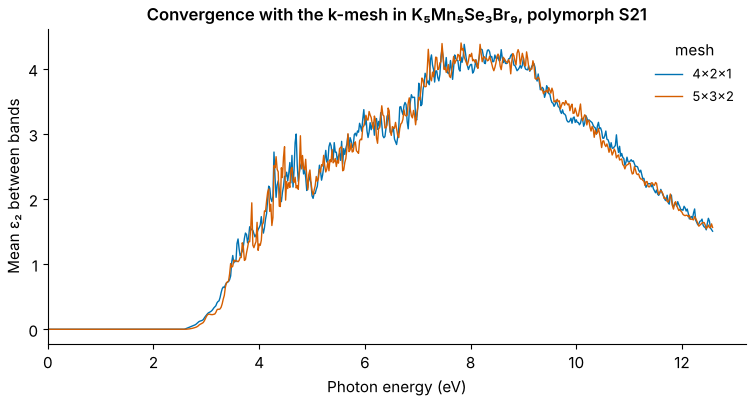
The mean ε₂ of transitions between bands on each k-mesh, as calculated, with no shift and no further smoothing.

#### The gap

The band edges were sought on the finer mesh and in a further run at the held density, at Γ and at the points where the band edges lay without a U. These are VASP's levels in eV round the gap, where the edges and the least direct gap lie.

```
 spin component 2
 k-point     1 :       0.0000    0.0000    0.0000
  band No.  band energies     occupation
     97       1.3293      1.00000
     98       1.5965      1.00000
     99       4.3933      0.00000
    100       4.5323      0.00000
 spin component 1
 k-point     1 :       0.0000    0.0000    0.0000
  band No.  band energies     occupation
    102       1.0365      1.00000
    103       1.5533      1.00000
    104       4.1386      0.00000
    105       4.7907      0.00000
```

So r²SCAN+rVV10+U has the valence top at Γ, spin 2 and the conduction bottom at Γ, spin 1, and its gap is 4.1386 − 1.5965 = 2.542 eV. The least direct gap is 2.585 eV, at Γ, spin 1.

A semilocal functional tends to make gaps too narrow, so the levels were calculated again in the hybrid HSE06, with no U. A gap needs fewer k-points than a spectrum does. It was run at 500 eV on a 3×2×1 mesh, with the points where the band edges lay without a U added at no weight where the mesh lacks them. r²SCAN+U was run first with the same settings and no rVV10, to give the starting orbitals and a gap to compare with.

```
 spin component 1
 k-point     1 :       0.0000    0.0000    0.0000
  band No.  band energies     occupation
    102       1.0593      1.00000
    103       1.5752      1.00000
    104       4.2175      0.00000
    105       4.8434      0.00000
 k-point     2 :       0.3333    0.0000    0.0000
  band No.  band energies     occupation
    102       0.7256      1.00000
    103       1.3675      1.00000
    104       4.7296      0.00000
    105       4.8927      0.00000
 k-point     3 :       0.0000    0.5000    0.0000
  band No.  band energies     occupation
    102       1.0258      1.00000
    103       1.4955      1.00000
    104       4.6304      0.00000
    105       4.8652      0.00000
 k-point     4 :       0.3333    0.5000    0.0000
  band No.  band energies     occupation
    102       0.7325      1.00000
    103       1.3873      1.00000
    104       4.7313      0.00000
    105       4.8629      0.00000
 k-point     5 :       0.3333    0.3333    0.0000
  band No.  band energies     occupation
    102       0.7272      1.00000
    103       1.4205      1.00000
    104       4.7302      0.00000
    105       4.8668      0.00000
 spin component 2
 k-point     1 :       0.0000    0.0000    0.0000
  band No.  band energies     occupation
     97       1.3540      1.00000
     98       1.6149      1.00000
     99       4.4525      0.00000
    100       4.5851      0.00000
 k-point     2 :       0.3333    0.0000    0.0000
  band No.  band energies     occupation
     97       0.7169      1.00000
     98       1.0731      1.00000
     99       4.3775      0.00000
    100       4.5881      0.00000
 k-point     3 :       0.0000    0.5000    0.0000
  band No.  band energies     occupation
     97       1.3493      1.00000
     98       1.6101      1.00000
     99       4.4915      0.00000
    100       4.6793      0.00000
 k-point     4 :       0.3333    0.5000    0.0000
  band No.  band energies     occupation
     97       0.7300      1.00000
     98       1.0671      1.00000
     99       4.3942      0.00000
    100       4.5911      0.00000
 k-point     5 :       0.3333    0.3333    0.0000
  band No.  band energies     occupation
     97       0.7155      1.00000
     98       1.0708      1.00000
     99       4.3740      0.00000
    100       4.5982      0.00000
```

Its gap is 4.2175 − 1.6149 = 2.603 eV, and its least direct gap among these few points 2.642 eV. The hybrid then took these settings and cycles.

```
ENCUT = 500
NBANDS = 128
ISPIN = 2
GGA = PE
LHFCALC = True
HFSCREEN = 0.20787
PRECFOCK = Fast
```

```
       N       E                     dE             d eps       ncg     rms          rms(c)
DAV:   1    -0.153130541158E+03   -0.15313E+03   -0.23182E+00  4160   0.154E+01    0.208E+00
DAV:   2    -0.153155362637E+03   -0.24821E-01   -0.20881E-01  5120   0.303E+00    0.153E+00
DAV:   3    -0.153153895711E+03    0.14669E-02   -0.12843E-02  5040   0.125E+00    0.116E+00
DAV:   4    -0.153152055331E+03    0.18404E-02   -0.20069E-03  2848   0.363E-01    0.878E-01
DAV:   5    -0.153151397696E+03    0.65763E-03   -0.24397E-03  2928   0.329E-01    0.663E-01
DAV:   6    -0.153151269593E+03    0.12810E-03   -0.11211E-03  2432   0.286E-01    0.500E-01
DAV:   7    -0.153151250219E+03    0.19375E-04   -0.52679E-04  2240   0.330E-01
   1 F= -.15315125E+03 E0= -.15315125E+03  d E =-.168980E-15  mag=     5.0000
```

These are its levels at every point that was run.

```
 spin component 1
 k-point     1 :       0.0000    0.0000    0.0000
  band No.  band energies     occupation
    102       0.6428      1.00000
    103       1.1666      1.00000
    104       4.3741      0.00000
    105       5.1004      0.00000
 k-point     2 :       0.3333    0.0000    0.0000
  band No.  band energies     occupation
    102       0.2976      1.00000
    103       0.9622      1.00000
    104       5.0413      0.00000
    105       5.1939      0.00000
 k-point     3 :       0.0000    0.5000    0.0000
  band No.  band energies     occupation
    102       0.6077      1.00000
    103       1.0841      1.00000
    104       4.8412      0.00000
    105       5.1257      0.00000
 k-point     4 :       0.3333    0.5000    0.0000
  band No.  band energies     occupation
    102       0.3025      1.00000
    103       0.9824      1.00000
    104       5.0429      0.00000
    105       5.1528      0.00000
 k-point     5 :       0.3333    0.3333    0.0000
  band No.  band energies     occupation
    102       0.3012      1.00000
    103       1.0161      1.00000
    104       5.0425      0.00000
    105       5.1588      0.00000
 spin component 2
 k-point     1 :       0.0000    0.0000    0.0000
  band No.  band energies     occupation
     97       0.9332      1.00000
     98       1.1897      1.00000
     99       4.5856      0.00000
    100       4.8014      0.00000
 k-point     2 :       0.3333    0.0000    0.0000
  band No.  band energies     occupation
     97       0.2723      1.00000
     98       0.6505      1.00000
     99       4.6993      0.00000
    100       4.8718      0.00000
 k-point     3 :       0.0000    0.5000    0.0000
  band No.  band energies     occupation
     97       0.9287      1.00000
     98       1.1855      1.00000
     99       4.7186      0.00000
    100       4.9664      0.00000
 k-point     4 :       0.3333    0.5000    0.0000
  band No.  band energies     occupation
     97       0.2874      1.00000
     98       0.6435      1.00000
     99       4.7185      0.00000
    100       4.8745      0.00000
 k-point     5 :       0.3333    0.3333    0.0000
  band No.  band energies     occupation
     97       0.2719      1.00000
     98       0.6477      1.00000
     99       4.6953      0.00000
    100       4.8834      0.00000
```

The valence top lies at Γ in spin 2 and the conduction bottom at Γ in spin 1, so the gap is 4.3741 − 1.1897 = 3.184 eV. Among these points the least direct gap is 3.208 eV, at Γ. At the same settings the hybrid thus changes the gap by +0.582 eV. Those settings, with no rVV10, a lower cutoff and fewer points, take the gap from r²SCAN+rVV10+U's 2.542 to 2.603 eV, which no error bar here covers. Against the gap of the spectrum's own bands, HSE06's lies 3.1844 − 2.5421 = 0.6423 eV higher. Moving all their empty levels up by that puts their least direct gap at 2.585 + 0.642 = 3.23 eV.

These are the gaps within each spin, from the levels of those two runs.

| Spin | r²SCAN+U (eV) | HSE06 (eV) | Change |
| --- | --- | --- | --- |
| 1 | 2.643 | 3.207 | +0.564 |
| 2 | 2.759 | 3.396 | +0.637 |

For an error bar both were run again on a 3×1×1 mesh. First r²SCAN+U, then HSE06:

```
 spin component 2
 k-point     1 :       0.0000    0.0000    0.0000
  band No.  band energies     occupation
     97       1.3637      1.00000
     98       1.6249      1.00000
     99       4.4596      0.00000
    100       4.5852      0.00000
 spin component 1
 k-point     1 :       0.0000    0.0000    0.0000
  band No.  band energies     occupation
    102       1.0705      1.00000
    103       1.5873      1.00000
    104       4.2193      0.00000
    105       4.8422      0.00000
```

```
 spin component 2
 k-point     1 :       0.0000    0.0000    0.0000
  band No.  band energies     occupation
     97       0.9295      1.00000
     98       1.1865      1.00000
     99       4.5886      0.00000
    100       4.8023      0.00000
 spin component 1
 k-point     1 :       0.0000    0.0000    0.0000
  band No.  band energies     occupation
    102       0.6389      1.00000
    103       1.1607      1.00000
    104       4.3780      0.00000
    105       5.1035      0.00000
```

Here the gaps are 4.2193 − 1.6249 = 2.594 eV and 4.3780 − 1.1865 = 3.192 eV, so the hybrid's change is +0.597 eV. HSE06's gaps on the two meshes differ by |3.1844 − 3.1915| = 0.0071 eV.

Heavy atoms' orbitals make up part of the band edges, so r²SCAN+U was also run with spinors and spin–orbit coupling, self-consistently on a 3×2×1 mesh with the points where the band edges lay without a U added, and with the spins along z. Without the coupling it gave edges that are already printed above. These are the edges with it, where each level holds one electron.

```
 k-point     1 :       0.0000    0.0000    0.0000
  band No.  band energies     occupation
    198       1.3070      1.00000
    199       1.3560      1.00000
    200       1.5897      1.00000
    201       1.6304      1.00000
    202       4.2183      0.00000
    203       4.4551      0.00000
    204       4.5891      0.00000
    205       4.6720      0.00000
```

The gap goes from 4.2175 − 1.6149 = 2.603 eV to 4.2183 − 1.6304 = 2.588 eV, a change of -0.015 eV. Added to HSE06's gap, that gives 3.17 eV. The spectrum below leaves the coupling out.

#### Which transitions are allowed

A transition's oscillator strength along an axis is f = ΔE |r|² / (ħ²/2m), with r the dipole between its two states, read from VASP's file WAVEDER. It is added up over degenerate levels, for one spin. ħ²/2m is 3.810 eV Å². Here and below, physical constants are CODATA's. V1 is the highest filled band and C1 the lowest empty one. Here a transition counts as allowed if f reaches 0.05 along some axis, as forbidden if it stays under 0.001, and as weak in between. These are the lowest at the points of the further run, among those from at most the 11 highest filled bands to at most the 7 lowest empty ones, with r²SCAN+rVV10+U's own energies.

At Γ:

| ΔE (eV) | Spin | From | To | r² along x, y, z (Å²) | f along x | f along y | f along z | Kind |
| --- | --- | --- | --- | --- | --- | --- | --- | --- |
| 2.585 | 1 | V1 (Se p 41%, Mn d 37% and Br p 18%) | C1 (Mn s 20%, K s 17%, Br s 17%, Se s 16% and Mn d 13%) | 0.7097, 0.1011, 0.0828 | 0.4815 | 0.0686 | 0.0562 | allowed |
| 2.797 | 2 | V1 (Se p 53% and Mn d 37%) | C1 (Mn d 55% and K s 12%) | 0.1198, 0.0065, 0.0076 | 0.0880 | 0.0047 | 0.0056 | allowed |
| 2.936 | 2 | V1 (Se p 53% and Mn d 37%) | C2 (Mn d 65%) | 0.4561, 0.0020, 0.0754 | 0.3515 | 0.0016 | 0.0581 | allowed |
| 3.043 | 2 | V1 (Se p 53% and Mn d 37%) | C3 (Mn d 88%) | 0.0056, 0.0003, 0.0001 | 0.0044 | 0.0002 | 0.0001 | weak |
| 3.064 | 2 | V2 (Se p 51% and Mn d 34%) | C1 (Mn d 55% and K s 12%) | 0.0280, 0.0438, 0.1695 | 0.0225 | 0.0352 | 0.1363 | allowed |
| 3.102 | 1 | V2 (Se p 44%, Mn d 36% and Br p 16%) | C1 (Mn s 20%, K s 17%, Br s 17%, Se s 16% and Mn d 13%) | 0.8352, 0.0565, 0.3789 | 0.6800 | 0.0460 | 0.3085 | allowed |
| 3.114 | 2 | V3 (Se p 46%, Mn d 38% and Br p 11%) | C1 (Mn d 55% and K s 12%) | 0.5256, 0.0009, 0.0004 | 0.4296 | 0.0007 | 0.0003 | allowed |
| 3.179 | 2 | V1 (Se p 53% and Mn d 37%) | C4 (Mn d 84%) | 0.1929, 0.0076, 0.0293 | 0.1609 | 0.0063 | 0.0245 | allowed |
| 3.203 | 2 | V2 (Se p 51% and Mn d 34%) | C2 (Mn d 65%) | 0.0244, 0.0243, 0.1679 | 0.0205 | 0.0204 | 0.1412 | allowed |
| 3.237 | 1 | V1 (Se p 41%, Mn d 37% and Br p 18%) | C2 (Mn d 51%, Br p 11% and Mn s 10%) | 0.3609, 0.0676, 0.0095 | 0.3067 | 0.0574 | 0.0081 | allowed |
| 3.253 | 2 | V3 (Se p 46%, Mn d 38% and Br p 11%) | C2 (Mn d 65%) | 0.7457, 0.0018, 0.0003 | 0.6367 | 0.0016 | 0.0003 | allowed |
| 3.262 | 2 | V1 (Se p 53% and Mn d 37%) | C5 (Mn d 95%) | 0.0027, 0.0018, 0.0000 | 0.0023 | 0.0016 | 0.0000 | weak |

At (0.333, 0.333, 0):

| ΔE (eV) | Spin | From | To | r² along x, y, z (Å²) | f along x | f along y | f along z | Kind |
| --- | --- | --- | --- | --- | --- | --- | --- | --- |
| 3.297 | 2 | V1 (Se p 56%, Mn d 29% and Br p 10%) | C1 (Mn d 90%) | 0.0016, 0.0019, 0.0171 | 0.0014 | 0.0016 | 0.0148 | weak |
| 3.298 | 1 | V1 (Se p 38%, Mn d 33% and Br p 25%) | C1 (Mn d 90%) | 0.0049, 0.0045, 0.0037 | 0.0042 | 0.0039 | 0.0032 | weak |
| 3.429 | 1 | V1 (Se p 38%, Mn d 33% and Br p 25%) | C2 (Mn d 86%) | 0.0897, 0.0047, 0.0013 | 0.0807 | 0.0042 | 0.0012 | allowed |
| 3.481 | 1 | V1 (Se p 38%, Mn d 33% and Br p 25%) | C3 (Mn d 87%) | 0.0281, 0.0035, 0.0349 | 0.0257 | 0.0032 | 0.0319 | weak |
| 3.528 | 2 | V1 (Se p 56%, Mn d 29% and Br p 10%) | C2 (Mn d 92%) | 0.0221, 0.0016, 0.0105 | 0.0204 | 0.0015 | 0.0097 | weak |
| 3.587 | 1 | V1 (Se p 38%, Mn d 33% and Br p 25%) | C4 (Mn d 87%) | 0.1517, 0.0122, 0.0045 | 0.1428 | 0.0115 | 0.0043 | allowed |
| 3.649 | 2 | V2 (Se p 47%, Mn d 29% and Br p 20%) | C1 (Mn d 90%) | 0.0000, 0.0018, 0.0035 | 0.0000 | 0.0017 | 0.0034 | weak |
| 3.664 | 2 | V1 (Se p 56%, Mn d 29% and Br p 10%) | C3 (Mn d 92%) | 0.0066, 0.0005, 0.0002 | 0.0063 | 0.0005 | 0.0002 | weak |
| 3.771 | 2 | V1 (Se p 56%, Mn d 29% and Br p 10%) | C4 (Mn d 90%) | 0.1196, 0.0010, 0.0994 | 0.1184 | 0.0009 | 0.0984 | allowed |
| 3.776 | 2 | V3 (Se p 46%, Mn d 30% and Br p 20%) | C1 (Mn d 90%) | 0.0076, 0.0000, 0.0002 | 0.0075 | 0.0001 | 0.0002 | weak |
| 3.807 | 1 | V1 (Se p 38%, Mn d 33% and Br p 25%) | C5 (Mn d 84%) | 0.0296, 0.0203, 0.1164 | 0.0296 | 0.0203 | 0.1164 | allowed |
| 3.825 | 1 | V1 (Se p 38%, Mn d 33% and Br p 25%) | C6 (Mn d 89%) | 0.0168, 0.0239, 0.0013 | 0.0169 | 0.0240 | 0.0013 | weak |

The lowest transition, at Γ, goes from Se p 41%, Mn d 37% and Br p 18% to Mn s 20%, K s 17%, Br s 17%, Se s 16% and Mn d 13%. It is allowed, with f = 0.482 along x.

#### The spectrum

These are rows of VASP's imaginary part, every 0.1 eV and then every 0.5, on the 5×3×2 mesh, from just under the gap, before any shift.

```
  frequency dependent IMAGINARY DIELECTRIC FUNCTION (independent particle, no local field effects) density-density
     E(ev)      X         Y         Z        XY        YZ        ZX
    2.300000    0.000000    0.000000    0.000000    0.000000    0.000000    0.000000
    2.400000    0.000000    0.000000    0.000000    0.000000    0.000000    0.000000
    2.500000    0.000000    0.000000    0.000000    0.000000    0.000000    0.000000
    2.600000    0.000365    0.000033    0.000025   -0.000093    0.000023   -0.000083
    2.700000    0.021962    0.001989    0.001516   -0.005579    0.001369   -0.004999
    2.800000    0.076970    0.006970    0.005320   -0.019532    0.004796   -0.017528
    2.900000    0.212349    0.017771    0.019236   -0.045233    0.012464   -0.055212
    3.000000    0.514638    0.027101    0.041397   -0.076079    0.017499   -0.122830
    3.100000    0.577430    0.033158    0.065229   -0.073419    0.015173   -0.130527
    3.200000    0.708622    0.051193    0.138052   -0.061089    0.011503   -0.129926
    3.300000    0.868631    0.078724    0.222972   -0.083459    0.004599   -0.038201
    3.400000    1.700168    0.113698    0.360972   -0.094068   -0.006368    0.079857
    3.500000    2.154114    0.159037    0.498542   -0.093951   -0.042862    0.151951
    3.600000    1.933957    0.347143    0.752375   -0.055076   -0.107006   -0.068400
    3.700000    1.606785    0.494469    0.903651    0.025769   -0.103154   -0.085291
    3.800000    1.849116    0.906936    1.317078   -0.023846   -0.093647   -0.138473
    3.900000    1.576210    1.045538    1.136168   -0.070612   -0.020534   -0.046256
    4.000000    1.575414    1.169594    1.238475   -0.001462   -0.012410   -0.041367
    4.100000    2.226939    2.175824    1.407434    0.353120    0.138046    0.068686
    4.200000    1.617096    2.040246    1.561988   -0.067320   -0.053931    0.092468
    4.300000    2.306114    3.024366    1.904972   -0.195118   -0.032089    0.219549
    4.400000    1.592329    1.987626    1.729654   -0.252399   -0.087874   -0.089102
    4.500000    2.051236    1.911671    1.405979   -0.059794    0.010304    0.169144
    4.600000    3.291983    2.018598    1.888500   -0.035397   -0.033403   -0.009512
    4.700000    2.501812    2.300649    1.574731    0.213930   -0.139504   -0.044718
    4.800000    3.822511    2.008316    1.660371    0.001793    0.061047    0.000461
    4.900000    2.558734    2.712197    1.954632    0.217483    0.352931    0.030769
    5.000000    2.449490    2.000746    1.932338   -0.055498    0.097017   -0.082696
    5.100000    2.477999    2.209825    1.961484    0.065722   -0.003958   -0.143612
    5.200000    2.699240    2.358128    2.227828    0.077621    0.072630   -0.072151
    5.300000    2.758770    2.515347    2.677179    0.197716   -0.007699   -0.020088
    5.400000    2.367647    2.616909    2.649902    0.173034   -0.081784   -0.058866
    5.500000    2.182262    2.744413    2.493764    0.121387    0.016655   -0.005116
    5.600000    2.369687    2.453785    2.526627    0.016514    0.121143    0.080311
    5.700000    2.626737    2.848123    2.566379    0.044329    0.207561    0.003113
    5.800000    2.624507    2.909730    3.131067   -0.027749    0.216187   -0.251810
    5.900000    2.816018    2.681200    3.171987   -0.005833    0.151521   -0.091421
    6.000000    2.673631    3.137924    3.766013   -0.180238    0.117502   -0.165620
    6.100000    2.728882    3.348426    3.581998    0.167066   -0.199657   -0.193742
    6.200000    3.209266    3.133147    3.381970   -0.059818    0.018773    0.023657
    6.300000    2.689963    3.338964    3.545696    0.046645   -0.004352   -0.053552
    6.400000    2.698923    3.174276    3.445040   -0.060108    0.131246   -0.141016
    6.500000    2.851722    2.699344    3.245511   -0.091042    0.124012    0.162359
    6.600000    3.039382    3.018616    3.221721   -0.111198    0.162680    0.065371
    6.700000    3.062546    3.048540    3.353940    0.018816   -0.015204   -0.031874
    6.800000    3.171488    3.228701    3.344648    0.026207    0.064146    0.087630
    6.900000    3.061836    3.448674    3.143608   -0.073122   -0.104555    0.000248
    7.000000    3.073278    3.527881    3.476427   -0.106193   -0.121790    0.133042
    7.100000    3.794689    4.007816    3.710716   -0.068352    0.047955    0.094162
    7.200000    4.773393    4.560256    4.165016   -0.243712   -0.235825    0.143839
    7.300000    3.678040    4.306296    3.645753   -0.118694   -0.083888    0.084201
    7.400000    3.545484    4.667919    3.797908   -0.043429   -0.098291   -0.017316
    7.500000    3.509912    4.363961    4.050177   -0.044376    0.048975   -0.010118
    7.600000    3.497503    4.137992    3.998536    0.086262    0.146463   -0.107691
    7.700000    3.580502    4.554624    4.040576   -0.038618    0.167099   -0.068504
    7.800000    3.734023    4.527317    4.076573   -0.094280    0.230355   -0.091774
    7.900000    3.921782    4.330697    4.224677   -0.112556    0.147850   -0.042159
    8.000000    4.174073    4.175484    4.116596   -0.029511   -0.022514    0.001010
    8.100000    4.232079    4.122643    4.004501   -0.008770   -0.094674   -0.039863
    8.200000    4.566871    3.960585    4.182472   -0.042585   -0.024159   -0.006531
    8.300000    4.429981    4.141239    3.979700   -0.059009   -0.099729   -0.033041
    8.400000    4.262253    3.843711    4.099616    0.023284   -0.140151   -0.030800
    8.500000    4.197339    4.107421    4.283295    0.006582   -0.117483   -0.022729
    8.600000    4.010016    3.979676    4.252166    0.051614   -0.093642   -0.045552
    8.700000    4.013726    3.984665    4.280733   -0.068715   -0.081321    0.057551
    8.800000    4.015054    4.077653    4.455933    0.149296   -0.140407    0.115333
    8.900000    4.149963    4.156889    4.505593    0.017029   -0.031509    0.156881
    9.000000    4.042540    4.021798    4.368384    0.071302    0.059515    0.170063
    9.100000    3.874331    3.986027    4.204107   -0.094496   -0.041290   -0.071164
    9.200000    3.929652    4.026691    4.294007   -0.040575   -0.058577    0.027784
    9.300000    3.674804    3.769442    4.131083   -0.037052   -0.175622    0.024238
    9.400000    3.529835    3.660203    3.852561    0.027187   -0.151427   -0.063784
    9.500000    3.697674    3.527804    3.858440    0.097351   -0.186745    0.003993
    9.600000    3.605607    3.264542    3.748796    0.045516   -0.177085   -0.046232
    9.700000    3.452143    3.153031    3.415655    0.070669   -0.133823    0.040425
    9.800000    3.546018    3.287174    3.724747    0.052250   -0.106041   -0.031832
    9.900000    3.409594    3.296489    3.652017    0.080372   -0.143539    0.063777
   10.000000    3.360913    3.099788    3.448726    0.164524    0.024551    0.046238
   10.100000    3.355378    3.032601    3.320708    0.075804    0.043018   -0.075310
   10.200000    3.142398    2.853227    3.405246    0.097457    0.008697    0.058470
   10.300000    3.187125    3.067692    3.124701    0.151304    0.048265    0.031018
   10.400000    3.111733    2.924590    2.924193    0.069566    0.130158    0.092891
   10.500000    2.924650    2.772265    2.985252    0.057632    0.103573    0.057731
   10.600000    2.850578    2.752914    2.855329    0.062416    0.070084    0.028484
   10.700000    2.808433    2.606880    2.677966    0.000498    0.153310   -0.025827
   10.800000    2.730531    2.598076    2.673471    0.052025    0.099023    0.016012
   10.900000    2.562714    2.442237    2.542963    0.032740   -0.017136    0.039715
   11.000000    2.612828    2.548636    2.498596    0.043325   -0.049347    0.041443
   11.100000    2.580894    2.457798    2.536549   -0.044472   -0.058165    0.006417
   11.200000    2.396347    2.314761    2.235547    0.016393   -0.060130    0.087781
   11.300000    2.306983    2.161055    2.147835    0.046601   -0.063310    0.007552
   11.400000    2.303657    2.205420    2.153185    0.051936   -0.012180    0.027017
   11.500000    2.291606    2.317940    2.164361    0.047535    0.014814    0.090160
   11.600000    2.242244    2.108944    2.045639    0.013150   -0.037579    0.092353
   11.700000    2.102437    1.972917    2.008315    0.030271   -0.050067    0.041150
   11.800000    2.018647    2.022482    1.937505    0.026536   -0.048973   -0.046436
   11.900000    1.910912    1.900553    1.846617    0.048565   -0.016046   -0.009830
   12.000000    1.828410    1.776805    1.838964    0.035254   -0.026155    0.056106
   12.100000    1.758339    1.734958    1.798535   -0.015450   -0.043986    0.026133
   12.200000    1.677479    1.659119    1.775389    0.002386   -0.074783    0.019007
   12.300000    1.569582    1.583156    1.667963   -0.014688   -0.062573    0.058314
   12.400000    1.603051    1.625296    1.691463    0.025014   -0.063473    0.032777
   12.500000    1.566580    1.545910    1.701137    0.008528   -0.043981    0.005709
   13.000000    1.298709    1.361293    1.383055   -0.014003   -0.047590   -0.008046
   13.500000    1.191440    1.192895    1.233767   -0.011012   -0.014094    0.004890
   14.000000    1.123521    1.190144    1.123208   -0.004476   -0.017233   -0.014037
   14.500000    0.945200    1.000832    1.030686   -0.018518   -0.014982   -0.023014
   15.000000    0.853681    0.944753    0.911023   -0.019598    0.021387    0.004268
   15.500000    0.828269    0.850879    0.827911    0.001430    0.026572   -0.004688
   16.000000    0.758374    0.792566    0.760182   -0.016012    0.032519    0.011325
   16.500000    0.809204    0.889574    0.924568    0.005946    0.211956    0.010081
   17.000000    0.770825    0.689868    0.639606   -0.009285    0.034766    0.014955
   17.500000    0.661489    0.615654    0.622579    0.006949    0.023743    0.020053
   18.000000    0.618650    0.589837    0.581581   -0.001487    0.004730    0.006826
   18.500000    0.748797    0.630100    0.596423    0.015834    0.009082   -0.020464
   19.000000    0.745628    0.627766    0.609988    0.002471    0.008685   -0.000190
   19.500000    0.782359    0.694858    0.695363   -0.005083    0.014903   -0.008986
   20.000000    0.756269    0.745258    0.745982   -0.001906   -0.006659    0.002860
   20.500000    0.751773    0.853453    0.764778   -0.014777   -0.026036   -0.007509
   21.000000    0.731534    0.894209    0.939539    0.022522   -0.076064   -0.047909
   21.500000    0.914297    1.087340    1.090686    0.004930   -0.022271   -0.004444
   22.000000    0.911268    0.973822    1.024273    0.013223    0.007794   -0.000300
   22.500000    0.889085    0.967454    0.959317   -0.011160    0.060759    0.014690
   23.000000    0.699247    0.756490    0.736444    0.013903    0.034248    0.030584
   23.500000    0.603227    0.666188    0.605214   -0.022190    0.036162    0.006226
```

Every transition under 30 eV was moved up by the 0.642 eV that brings the gap to HSE06's, with its dipole kept, and ε₁ was found again. That takes the mean static permittivity from 3.73 to 3.51, with principal values from 3.45 to 3.61.

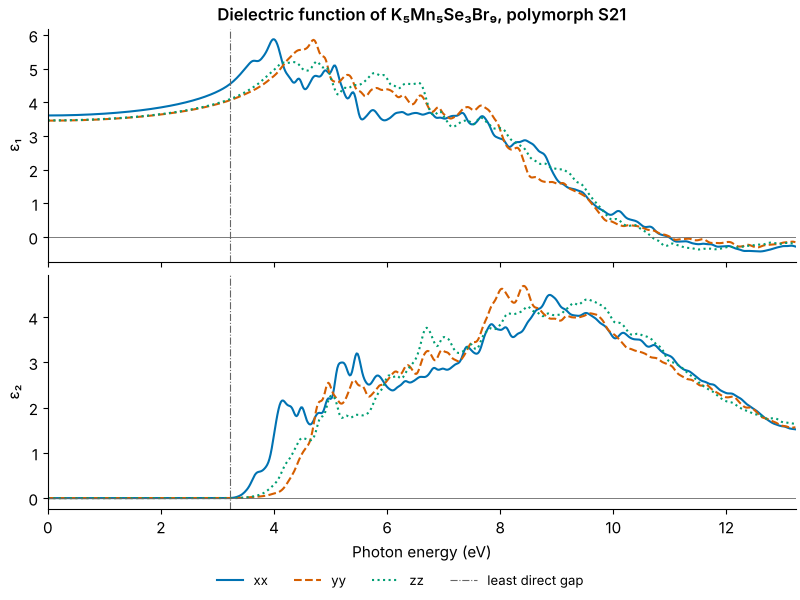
The real (top) and imaginary (bottom) diagonal parts of the dielectric tensor from independent transitions in r²SCAN+rVV10+U, moved up by 0.64 eV to HSE06's gap, smoothed by 0.05 eV.

The table gives the tensor that results, in the axes above, each value as a mean over 0.02 eV. The complex index is n + ik = √ε, the absorption coefficient is α = 4πk/λ, and the reflectance face on is |(√ε − 1)/(√ε + 1)|². In the table n, k and α are those of the mean of the tensor's diagonal, and R is the mean over its three principal polarisations.

| Energy (eV) | ε₁ xx | ε₁ yy | ε₁ zz | ε₁ xy | ε₁ xz | ε₁ yz | ε₂ xx | ε₂ yy | ε₂ zz | ε₂ xy | ε₂ xz | ε₂ yz | n | k | α (1/µm) | R (%) |
| --- | --- | --- | --- | --- | --- | --- | --- | --- | --- | --- | --- | --- | --- | --- | --- | --- |
| 0.0 | 3.61 | 3.46 | 3.46 | -0.02 | 0.00 | 0.01 | 0.00 | 0.00 | 0.00 | 0.00 | 0.00 | 0.00 | 1.873 | 0.000 | 0.00 | 9.2 |
| 0.5 | 3.62 | 3.47 | 3.47 | -0.02 | 0.00 | 0.01 | 0.00 | 0.00 | 0.00 | 0.00 | 0.00 | 0.00 | 1.876 | 0.000 | 0.00 | 9.3 |
| 1.0 | 3.66 | 3.50 | 3.51 | -0.02 | 0.00 | 0.01 | 0.00 | 0.00 | 0.00 | 0.00 | 0.00 | 0.00 | 1.886 | 0.000 | 0.00 | 9.4 |
| 1.5 | 3.73 | 3.55 | 3.56 | -0.02 | -0.01 | 0.01 | 0.00 | 0.00 | 0.00 | 0.00 | 0.00 | 0.00 | 1.902 | 0.000 | 0.00 | 9.7 |
| 2.0 | 3.85 | 3.64 | 3.65 | -0.02 | -0.01 | 0.01 | 0.00 | 0.00 | 0.00 | 0.00 | 0.00 | 0.00 | 1.927 | 0.000 | 0.00 | 10.0 |
| 2.3 | 3.94 | 3.71 | 3.72 | -0.02 | -0.01 | 0.01 | 0.00 | 0.00 | 0.00 | 0.00 | 0.00 | 0.00 | 1.947 | 0.000 | 0.00 | 10.3 |
| 2.4 | 3.98 | 3.73 | 3.75 | -0.02 | -0.01 | 0.01 | 0.00 | 0.00 | 0.00 | 0.00 | 0.00 | 0.00 | 1.955 | 0.000 | 0.00 | 10.4 |
| 2.5 | 4.02 | 3.76 | 3.78 | -0.03 | -0.01 | 0.01 | 0.00 | 0.00 | 0.00 | 0.00 | 0.00 | 0.00 | 1.963 | 0.000 | 0.00 | 10.6 |
| 2.6 | 4.07 | 3.79 | 3.81 | -0.03 | -0.01 | 0.01 | 0.00 | 0.00 | 0.00 | 0.00 | 0.00 | 0.00 | 1.973 | 0.000 | 0.00 | 10.7 |
| 2.7 | 4.12 | 3.83 | 3.84 | -0.03 | -0.01 | 0.01 | 0.00 | 0.00 | 0.00 | 0.00 | 0.00 | 0.00 | 1.983 | 0.000 | 0.00 | 10.9 |
| 2.8 | 4.18 | 3.86 | 3.88 | -0.03 | -0.01 | 0.01 | 0.00 | 0.00 | 0.00 | 0.00 | 0.00 | 0.00 | 1.994 | 0.000 | 0.00 | 11.0 |
| 2.9 | 4.24 | 3.90 | 3.92 | -0.03 | -0.02 | 0.01 | 0.00 | 0.00 | 0.00 | 0.00 | 0.00 | 0.00 | 2.006 | 0.000 | 0.00 | 11.2 |
| 3.0 | 4.32 | 3.95 | 3.97 | -0.04 | -0.02 | 0.01 | 0.00 | 0.00 | 0.00 | 0.00 | 0.00 | 0.00 | 2.020 | 0.000 | 0.00 | 11.4 |
| 3.1 | 4.41 | 4.00 | 4.02 | -0.04 | -0.02 | 0.01 | 0.00 | 0.00 | 0.00 | 0.00 | 0.00 | 0.00 | 2.035 | 0.000 | 0.00 | 11.6 |
| 3.2 | 4.51 | 4.05 | 4.08 | -0.05 | -0.03 | 0.01 | 0.00 | 0.00 | 0.00 | 0.00 | 0.00 | 0.00 | 2.053 | 0.000 | 0.00 | 11.9 |
| 3.3 | 4.65 | 4.11 | 4.15 | -0.06 | -0.04 | 0.01 | 0.01 | 0.00 | 0.00 | 0.00 | 0.00 | 0.00 | 2.074 | 0.001 | 0.03 | 12.2 |
| 3.4 | 4.82 | 4.18 | 4.22 | -0.07 | -0.05 | 0.01 | 0.05 | 0.00 | 0.00 | -0.01 | -0.01 | 0.00 | 2.099 | 0.005 | 0.16 | 12.6 |
| 3.5 | 5.03 | 4.25 | 4.31 | -0.08 | -0.07 | 0.01 | 0.16 | 0.01 | 0.01 | -0.03 | -0.04 | 0.01 | 2.129 | 0.015 | 0.52 | 13.0 |
| 3.6 | 5.25 | 4.33 | 4.41 | -0.08 | -0.08 | 0.01 | 0.32 | 0.02 | 0.03 | -0.06 | -0.08 | 0.02 | 2.160 | 0.029 | 1.04 | 13.4 |
| 3.7 | 5.18 | 4.41 | 4.52 | -0.05 | 0.00 | 0.00 | 0.61 | 0.03 | 0.06 | -0.08 | -0.15 | 0.01 | 2.170 | 0.054 | 2.01 | 13.7 |
| 3.8 | 5.34 | 4.52 | 4.66 | -0.04 | 0.05 | -0.02 | 0.57 | 0.04 | 0.09 | -0.07 | -0.09 | 0.02 | 2.201 | 0.053 | 2.05 | 14.1 |
| 3.9 | 5.58 | 4.65 | 4.81 | -0.05 | 0.13 | -0.02 | 0.70 | 0.06 | 0.18 | -0.06 | -0.09 | 0.01 | 2.240 | 0.070 | 2.76 | 14.7 |
| 4.0 | 6.03 | 4.78 | 4.95 | -0.04 | 0.13 | -0.04 | 1.48 | 0.11 | 0.30 | -0.08 | 0.05 | 0.01 | 2.296 | 0.137 | 5.56 | 15.6 |
| 4.1 | 5.56 | 4.96 | 5.14 | -0.01 | 0.00 | -0.07 | 2.35 | 0.15 | 0.48 | -0.11 | 0.23 | -0.04 | 2.295 | 0.216 | 8.97 | 16.1 |
| 4.2 | 4.81 | 5.20 | 5.18 | 0.04 | -0.19 | -0.04 | 2.11 | 0.26 | 0.79 | -0.07 | -0.06 | -0.13 | 2.262 | 0.233 | 9.90 | 15.7 |
| 4.3 | 4.88 | 5.36 | 5.21 | -0.01 | -0.14 | 0.06 | 1.99 | 0.44 | 0.87 | -0.09 | -0.15 | -0.06 | 2.283 | 0.241 | 10.52 | 16.0 |
| 4.4 | 4.75 | 5.57 | 5.20 | 0.01 | 0.05 | 0.07 | 1.63 | 0.69 | 1.16 | 0.04 | -0.05 | -0.12 | 2.288 | 0.254 | 11.31 | 16.0 |
| 4.5 | 4.33 | 5.55 | 4.91 | -0.05 | 0.04 | 0.10 | 3.04 | 1.00 | 1.65 | -0.06 | 0.17 | 0.01 | 2.259 | 0.420 | 19.15 | 16.8 |
| 4.6 | 4.47 | 5.56 | 4.88 | 0.04 | 0.04 | 0.04 | 2.00 | 1.23 | 1.59 | -0.24 | -0.43 | 0.15 | 2.257 | 0.356 | 16.61 | 16.1 |
| 4.7 | 4.91 | 6.01 | 5.13 | 0.04 | 0.21 | 0.04 | 1.74 | 1.65 | 1.34 | -0.08 | 0.01 | -0.07 | 2.338 | 0.337 | 16.07 | 16.9 |
| 4.8 | 4.83 | 5.29 | 5.36 | -0.17 | 0.10 | 0.06 | 1.99 | 2.26 | 2.02 | 0.01 | 0.03 | -0.03 | 2.316 | 0.451 | 21.93 | 17.3 |
| 4.9 | 5.51 | 5.53 | 5.30 | -0.08 | 0.35 | 0.11 | 1.62 | 2.05 | 1.43 | -0.13 | 0.10 | -0.01 | 2.362 | 0.360 | 17.90 | 17.4 |
| 5.0 | 4.50 | 4.41 | 4.51 | 0.06 | -0.08 | -0.03 | 2.36 | 2.30 | 2.61 | -0.33 | 0.02 | 0.26 | 2.187 | 0.554 | 28.07 | 16.4 |
| 5.1 | 5.61 | 4.64 | 4.11 | 0.21 | -0.01 | 0.13 | 3.17 | 2.21 | 2.44 | -0.30 | 0.07 | -0.13 | 2.262 | 0.576 | 29.79 | 17.5 |
| 5.2 | 4.48 | 4.70 | 4.43 | 0.28 | -0.21 | -0.07 | 2.87 | 2.18 | 1.68 | -0.01 | 0.02 | 0.05 | 2.191 | 0.511 | 26.95 | 16.1 |
| 5.3 | 3.98 | 4.86 | 4.37 | 0.26 | 0.05 | 0.07 | 2.71 | 2.26 | 1.81 | 0.19 | -0.05 | -0.26 | 2.162 | 0.522 | 28.05 | 15.9 |
| 5.4 | 4.75 | 4.87 | 4.75 | -0.13 | 0.01 | 0.49 | 2.57 | 2.93 | 1.79 | 0.07 | 0.08 | 0.16 | 2.254 | 0.539 | 29.51 | 17.1 |
| 5.5 | 3.60 | 4.37 | 4.59 | 0.20 | -0.06 | 0.08 | 3.30 | 2.28 | 1.77 | 0.12 | 0.08 | 0.10 | 2.126 | 0.576 | 32.13 | 16.2 |
| 5.6 | 3.61 | 3.98 | 4.69 | 0.01 | -0.11 | -0.08 | 2.66 | 2.75 | 1.91 | -0.07 | 0.03 | 0.23 | 2.105 | 0.579 | 32.88 | 15.8 |
| 5.7 | 3.76 | 4.51 | 4.85 | 0.12 | -0.16 | -0.01 | 2.46 | 2.24 | 1.90 | 0.17 | -0.04 | 0.07 | 2.152 | 0.511 | 29.50 | 15.7 |
| 5.8 | 3.76 | 4.41 | 4.91 | 0.03 | 0.01 | -0.06 | 2.72 | 2.31 | 2.23 | 0.10 | -0.10 | 0.14 | 2.162 | 0.560 | 32.90 | 16.3 |
| 5.9 | 3.49 | 4.28 | 4.74 | 0.10 | 0.04 | 0.01 | 2.59 | 2.45 | 2.24 | 0.14 | 0.00 | 0.11 | 2.120 | 0.572 | 34.23 | 15.8 |
| 6.0 | 3.53 | 4.39 | 4.84 | 0.00 | -0.01 | 0.04 | 2.39 | 2.57 | 2.77 | 0.11 | -0.09 | -0.02 | 2.147 | 0.600 | 36.47 | 16.3 |
| 6.1 | 3.59 | 4.30 | 4.46 | -0.09 | 0.08 | 0.14 | 2.28 | 2.75 | 2.52 | 0.09 | 0.03 | -0.03 | 2.114 | 0.595 | 36.77 | 15.9 |
| 6.2 | 3.58 | 3.97 | 4.21 | -0.14 | -0.08 | 0.17 | 2.66 | 2.93 | 2.81 | 0.04 | 0.26 | 0.03 | 2.090 | 0.670 | 42.10 | 16.4 |
| 6.3 | 3.78 | 4.35 | 4.76 | -0.06 | -0.09 | -0.01 | 2.58 | 3.01 | 2.69 | 0.10 | 0.02 | 0.32 | 2.168 | 0.637 | 40.65 | 17.0 |
| 6.4 | 3.68 | 3.89 | 4.46 | -0.10 | -0.20 | 0.04 | 2.43 | 2.91 | 2.88 | -0.08 | -0.14 | 0.11 | 2.105 | 0.650 | 42.19 | 16.3 |
| 6.5 | 3.67 | 3.91 | 4.53 | -0.01 | 0.09 | -0.07 | 2.55 | 2.61 | 3.02 | -0.07 | -0.16 | 0.18 | 2.110 | 0.646 | 42.55 | 16.3 |
| 6.6 | 3.62 | 4.35 | 4.63 | -0.09 | 0.05 | -0.13 | 2.74 | 3.12 | 3.38 | -0.04 | -0.18 | 0.12 | 2.169 | 0.709 | 47.45 | 17.7 |
| 6.7 | 3.71 | 4.07 | 3.97 | 0.10 | 0.10 | -0.12 | 2.67 | 3.15 | 3.82 | 0.09 | -0.06 | -0.09 | 2.119 | 0.758 | 51.49 | 17.7 |
| 6.8 | 3.89 | 3.65 | 3.58 | -0.15 | 0.18 | 0.05 | 2.84 | 2.90 | 3.52 | -0.06 | -0.07 | 0.11 | 2.065 | 0.748 | 51.52 | 17.0 |
| 6.9 | 3.64 | 4.04 | 3.76 | 0.05 | 0.13 | 0.01 | 2.92 | 3.02 | 3.23 | -0.06 | -0.07 | 0.12 | 2.086 | 0.733 | 51.27 | 17.1 |
| 7.0 | 3.42 | 3.51 | 3.47 | -0.10 | 0.10 | 0.10 | 3.01 | 3.05 | 3.77 | -0.01 | -0.10 | 0.01 | 2.030 | 0.807 | 57.27 | 17.4 |
| 7.1 | 3.55 | 3.30 | 3.22 | -0.04 | 0.24 | 0.00 | 2.91 | 3.39 | 3.77 | -0.01 | 0.21 | 0.20 | 2.014 | 0.834 | 60.01 | 17.6 |
| 7.2 | 3.65 | 3.55 | 3.35 | -0.03 | -0.01 | -0.14 | 2.98 | 3.08 | 3.21 | -0.09 | 0.11 | 0.12 | 2.025 | 0.763 | 55.65 | 16.8 |
| 7.3 | 3.72 | 3.82 | 3.49 | 0.03 | 0.00 | -0.19 | 2.98 | 3.06 | 3.16 | -0.01 | 0.07 | 0.01 | 2.058 | 0.745 | 55.12 | 16.9 |
| 7.4 | 3.47 | 3.81 | 3.45 | -0.01 | 0.10 | -0.08 | 3.56 | 3.20 | 3.13 | -0.01 | 0.03 | 0.06 | 2.054 | 0.803 | 60.22 | 17.6 |
| 7.5 | 3.26 | 3.64 | 3.20 | -0.07 | 0.01 | -0.16 | 3.31 | 3.38 | 3.50 | 0.05 | 0.12 | -0.04 | 2.019 | 0.841 | 63.93 | 17.8 |
| 7.6 | 3.37 | 3.80 | 3.50 | -0.11 | 0.10 | -0.04 | 3.08 | 3.26 | 3.13 | -0.04 | 0.10 | -0.05 | 2.039 | 0.774 | 59.65 | 17.1 |
| 7.7 | 3.74 | 3.93 | 3.60 | -0.06 | -0.04 | -0.04 | 3.49 | 3.82 | 3.65 | -0.20 | -0.01 | 0.03 | 2.121 | 0.861 | 67.22 | 19.1 |
| 7.8 | 3.48 | 3.89 | 3.42 | 0.02 | -0.03 | -0.19 | 3.59 | 4.00 | 3.60 | -0.09 | 0.09 | -0.08 | 2.095 | 0.890 | 70.37 | 19.2 |
| 7.9 | 2.97 | 3.54 | 3.14 | 0.11 | -0.04 | -0.01 | 3.64 | 4.24 | 3.58 | -0.20 | 0.08 | -0.04 | 2.026 | 0.943 | 75.49 | 19.3 |
| 8.0 | 2.78 | 3.21 | 3.13 | 0.09 | -0.16 | 0.06 | 3.86 | 4.76 | 3.90 | 0.00 | 0.09 | -0.15 | 2.026 | 1.030 | 83.56 | 20.7 |
| 8.1 | 2.86 | 2.72 | 3.17 | 0.05 | -0.09 | 0.18 | 4.31 | 4.57 | 4.19 | -0.11 | -0.03 | 0.08 | 2.020 | 1.079 | 88.54 | 21.5 |
| 8.2 | 2.68 | 2.68 | 2.92 | 0.13 | -0.08 | 0.10 | 3.52 | 4.34 | 4.08 | -0.03 | -0.12 | 0.18 | 1.949 | 1.021 | 84.84 | 19.9 |
| 8.3 | 2.87 | 2.84 | 2.84 | 0.00 | 0.04 | 0.03 | 3.69 | 4.35 | 4.13 | 0.00 | -0.07 | 0.17 | 1.976 | 1.027 | 86.39 | 20.2 |
| 8.4 | 2.93 | 2.26 | 2.72 | -0.03 | -0.05 | 0.04 | 3.65 | 4.80 | 4.18 | -0.11 | 0.00 | 0.31 | 1.950 | 1.080 | 91.96 | 21.0 |
| 8.5 | 2.80 | 1.76 | 2.38 | 0.05 | 0.06 | -0.22 | 4.01 | 4.56 | 4.36 | -0.10 | -0.08 | 0.20 | 1.898 | 1.135 | 97.79 | 21.8 |
| 8.6 | 2.85 | 1.83 | 2.32 | 0.09 | 0.06 | -0.31 | 4.14 | 4.14 | 4.06 | -0.03 | -0.03 | 0.18 | 1.880 | 1.095 | 95.42 | 21.0 |
| 8.7 | 2.51 | 1.69 | 2.13 | 0.07 | 0.04 | -0.23 | 4.18 | 4.23 | 4.01 | -0.01 | 0.02 | -0.05 | 1.839 | 1.127 | 99.34 | 21.3 |
| 8.8 | 2.55 | 1.73 | 2.39 | 0.05 | 0.06 | -0.13 | 4.39 | 4.06 | 3.99 | -0.04 | -0.03 | -0.12 | 1.861 | 1.114 | 99.33 | 21.1 |
| 8.9 | 1.96 | 1.68 | 2.08 | 0.05 | 0.01 | -0.15 | 4.50 | 3.99 | 4.07 | -0.08 | -0.03 | 0.05 | 1.803 | 1.160 | 104.66 | 21.7 |
| 9.0 | 1.69 | 1.60 | 2.05 | 0.16 | 0.03 | -0.24 | 4.43 | 3.99 | 4.14 | -0.04 | -0.03 | -0.10 | 1.779 | 1.176 | 107.31 | 21.9 |
| 9.1 | 1.65 | 1.67 | 2.06 | 0.08 | 0.03 | -0.06 | 4.17 | 3.88 | 4.00 | -0.01 | -0.07 | -0.16 | 1.759 | 1.141 | 105.24 | 21.1 |
| 9.2 | 1.38 | 1.35 | 1.84 | 0.11 | 0.07 | 0.00 | 4.11 | 3.99 | 4.08 | 0.01 | -0.02 | -0.14 | 1.711 | 1.186 | 110.58 | 21.9 |
| 9.3 | 1.39 | 1.41 | 1.67 | 0.06 | 0.11 | -0.01 | 4.04 | 3.97 | 4.37 | -0.01 | 0.07 | -0.06 | 1.714 | 1.204 | 113.46 | 22.2 |
| 9.4 | 1.32 | 1.33 | 1.64 | 0.21 | 0.17 | -0.10 | 3.91 | 3.85 | 4.07 | 0.00 | 0.06 | -0.06 | 1.677 | 1.176 | 112.02 | 21.6 |
| 9.5 | 1.28 | 1.26 | 1.49 | 0.03 | 0.10 | 0.03 | 4.07 | 3.90 | 4.24 | 0.04 | 0.15 | -0.07 | 1.677 | 1.213 | 116.76 | 22.3 |
| 9.6 | 1.08 | 1.10 | 1.25 | 0.04 | -0.04 | -0.02 | 4.05 | 4.06 | 4.29 | 0.06 | 0.23 | -0.03 | 1.648 | 1.254 | 122.00 | 23.2 |
| 9.7 | 0.92 | 0.93 | 1.06 | -0.04 | -0.11 | -0.08 | 4.08 | 4.17 | 4.46 | -0.08 | 0.09 | -0.09 | 1.631 | 1.299 | 127.69 | 24.2 |
| 9.8 | 0.86 | 0.70 | 0.89 | 0.06 | 0.03 | -0.11 | 3.81 | 3.90 | 4.28 | -0.03 | 0.01 | -0.05 | 1.565 | 1.277 | 126.84 | 23.8 |
| 9.9 | 0.70 | 0.52 | 0.66 | 0.11 | -0.04 | -0.14 | 3.77 | 3.64 | 4.14 | 0.04 | -0.04 | -0.04 | 1.504 | 1.279 | 128.33 | 23.9 |
| 10.0 | 0.65 | 0.46 | 0.50 | 0.14 | -0.06 | -0.09 | 3.50 | 3.66 | 3.86 | 0.01 | -0.06 | -0.13 | 1.458 | 1.261 | 127.79 | 23.6 |
| 10.1 | 0.85 | 0.36 | 0.52 | 0.15 | 0.03 | -0.08 | 3.56 | 3.46 | 3.90 | 0.06 | -0.04 | -0.21 | 1.459 | 1.247 | 127.61 | 23.3 |
| 10.2 | 0.56 | 0.24 | 0.29 | 0.10 | 0.01 | 0.00 | 3.73 | 3.40 | 3.83 | 0.08 | -0.02 | -0.25 | 1.421 | 1.286 | 132.98 | 24.4 |
| 10.3 | 0.54 | 0.36 | 0.31 | 0.08 | 0.05 | 0.03 | 3.54 | 3.34 | 3.62 | 0.09 | 0.00 | -0.22 | 1.401 | 1.249 | 130.44 | 23.5 |
| 10.4 | 0.49 | 0.30 | 0.38 | 0.10 | 0.01 | 0.13 | 3.51 | 3.27 | 3.65 | 0.00 | 0.04 | -0.17 | 1.395 | 1.247 | 131.48 | 23.5 |
| 10.5 | 0.36 | 0.24 | 0.18 | 0.07 | 0.03 | 0.13 | 3.60 | 3.22 | 3.57 | 0.10 | -0.03 | -0.14 | 1.366 | 1.266 | 134.76 | 24.1 |
| 10.6 | 0.32 | 0.23 | 0.15 | 0.08 | 0.01 | 0.19 | 3.30 | 3.12 | 3.54 | 0.13 | 0.07 | 0.06 | 1.335 | 1.243 | 133.56 | 23.7 |
| 10.7 | 0.38 | 0.28 | 0.02 | 0.01 | -0.04 | 0.13 | 3.42 | 3.11 | 3.55 | 0.15 | 0.00 | -0.03 | 1.341 | 1.253 | 135.91 | 23.9 |
| 10.8 | 0.08 | 0.11 | 0.00 | 0.01 | 0.08 | 0.09 | 3.34 | 3.18 | 3.35 | 0.12 | 0.05 | -0.02 | 1.295 | 1.270 | 139.00 | 24.7 |
| 10.9 | -0.01 | 0.08 | -0.34 | 0.01 | -0.01 | 0.09 | 3.16 | 2.99 | 3.20 | 0.10 | 0.02 | 0.07 | 1.230 | 1.267 | 139.93 | 25.2 |
| 11.0 | -0.03 | 0.09 | -0.19 | -0.06 | 0.03 | 0.11 | 3.18 | 2.96 | 2.99 | 0.15 | 0.03 | 0.04 | 1.225 | 1.242 | 138.47 | 24.6 |
| 11.1 | -0.23 | -0.15 | -0.30 | -0.04 | -0.02 | 0.04 | 3.00 | 2.79 | 2.98 | 0.06 | 0.06 | 0.10 | 1.163 | 1.256 | 141.31 | 25.6 |
| 11.2 | -0.15 | -0.03 | -0.26 | -0.05 | -0.04 | -0.05 | 2.87 | 2.65 | 2.90 | 0.12 | -0.01 | 0.08 | 1.155 | 1.216 | 138.06 | 24.5 |
| 11.3 | -0.10 | -0.07 | -0.38 | -0.08 | -0.03 | 0.02 | 2.82 | 2.62 | 2.83 | 0.05 | 0.04 | 0.10 | 1.135 | 1.214 | 139.07 | 24.7 |
| 11.4 | -0.19 | -0.11 | -0.35 | -0.04 | 0.02 | -0.10 | 2.68 | 2.61 | 2.64 | 0.03 | -0.01 | 0.10 | 1.103 | 1.198 | 138.41 | 24.7 |
| 11.5 | -0.23 | -0.11 | -0.40 | -0.05 | 0.01 | -0.13 | 2.70 | 2.56 | 2.58 | 0.09 | -0.01 | 0.00 | 1.091 | 1.198 | 139.67 | 24.9 |
| 11.6 | -0.17 | -0.01 | -0.32 | -0.05 | 0.00 | -0.09 | 2.58 | 2.51 | 2.48 | 0.01 | 0.06 | -0.01 | 1.086 | 1.162 | 136.57 | 23.9 |
| 11.7 | -0.22 | -0.21 | -0.34 | -0.06 | 0.00 | -0.06 | 2.44 | 2.42 | 2.32 | 0.01 | 0.03 | -0.05 | 1.037 | 1.154 | 136.80 | 24.4 |
| 11.8 | -0.29 | -0.14 | -0.37 | 0.02 | 0.03 | -0.03 | 2.51 | 2.36 | 2.26 | 0.03 | 0.06 | -0.02 | 1.031 | 1.153 | 137.91 | 24.5 |
| 11.9 | -0.26 | -0.21 | -0.34 | 0.00 | -0.05 | -0.02 | 2.37 | 2.29 | 2.21 | 0.06 | 0.06 | -0.04 | 1.008 | 1.136 | 136.97 | 24.2 |
| 12.0 | -0.32 | -0.17 | -0.31 | -0.02 | -0.04 | 0.03 | 2.30 | 2.21 | 2.09 | 0.01 | 0.01 | -0.05 | 0.988 | 1.115 | 135.60 | 23.9 |
| 12.1 | -0.30 | -0.16 | -0.30 | -0.02 | 0.01 | 0.00 | 2.35 | 2.25 | 2.07 | 0.08 | 0.04 | 0.00 | 0.995 | 1.116 | 136.89 | 23.9 |
| 12.2 | -0.34 | -0.33 | -0.32 | -0.06 | -0.01 | -0.03 | 2.20 | 2.09 | 1.95 | 0.04 | 0.04 | -0.03 | 0.943 | 1.103 | 136.44 | 24.5 |
| 12.3 | -0.43 | -0.32 | -0.28 | -0.02 | -0.06 | -0.02 | 2.15 | 2.01 | 1.90 | 0.03 | 0.10 | 0.02 | 0.924 | 1.093 | 136.28 | 24.5 |
| 12.4 | -0.35 | -0.15 | -0.22 | -0.03 | -0.10 | -0.04 | 2.06 | 2.02 | 1.89 | 0.00 | 0.01 | -0.01 | 0.940 | 1.060 | 133.20 | 23.1 |
| 12.5 | -0.35 | -0.25 | -0.18 | -0.03 | -0.02 | -0.02 | 1.99 | 1.97 | 1.83 | 0.06 | -0.04 | -0.02 | 0.919 | 1.050 | 133.01 | 23.2 |
| 12.6 | -0.40 | -0.30 | -0.23 | -0.04 | 0.01 | -0.03 | 1.87 | 1.78 | 1.86 | 0.05 | 0.00 | -0.01 | 0.882 | 1.042 | 133.11 | 23.8 |
| 12.7 | -0.40 | -0.24 | -0.16 | -0.07 | 0.00 | -0.02 | 1.74 | 1.77 | 1.73 | 0.07 | 0.03 | -0.08 | 0.866 | 1.008 | 129.76 | 23.0 |
| 12.8 | -0.37 | -0.24 | -0.18 | -0.05 | -0.03 | -0.04 | 1.64 | 1.71 | 1.75 | 0.01 | 0.05 | -0.04 | 0.852 | 0.996 | 129.22 | 23.0 |
| 12.9 | -0.30 | -0.24 | -0.22 | -0.03 | -0.01 | 0.00 | 1.64 | 1.69 | 1.79 | -0.01 | 0.04 | -0.09 | 0.857 | 0.995 | 130.07 | 22.8 |
| 13.0 | -0.23 | -0.14 | -0.16 | -0.03 | -0.06 | 0.00 | 1.59 | 1.60 | 1.66 | 0.02 | 0.01 | -0.06 | 0.850 | 0.949 | 125.06 | 21.4 |
| 13.1 | -0.28 | -0.18 | -0.17 | -0.04 | -0.08 | 0.06 | 1.51 | 1.53 | 1.62 | 0.01 | -0.01 | -0.06 | 0.823 | 0.943 | 125.16 | 21.9 |
| 13.2 | -0.26 | -0.12 | -0.19 | -0.06 | -0.04 | 0.04 | 1.57 | 1.61 | 1.66 | -0.01 | -0.01 | 0.00 | 0.847 | 0.952 | 127.42 | 21.6 |
| 13.5 | -0.16 | -0.09 | -0.13 | -0.01 | -0.05 | 0.03 | 1.36 | 1.47 | 1.50 | -0.04 | -0.03 | -0.05 | 0.813 | 0.888 | 121.53 | 20.3 |
| 14.0 | -0.03 | -0.01 | -0.09 | -0.01 | 0.00 | 0.04 | 1.26 | 1.28 | 1.34 | 0.00 | -0.04 | -0.02 | 0.791 | 0.818 | 116.04 | 18.4 |
| 14.5 | -0.01 | 0.03 | -0.09 | -0.02 | -0.03 | 0.06 | 1.10 | 1.18 | 1.09 | -0.03 | -0.03 | -0.02 | 0.742 | 0.760 | 111.63 | 17.9 |
| 15.0 | 0.07 | 0.07 | 0.04 | -0.02 | -0.02 | 0.05 | 1.01 | 1.08 | 1.05 | -0.01 | -0.02 | 0.01 | 0.745 | 0.704 | 107.05 | 15.9 |
| 15.5 | 0.15 | 0.16 | 0.14 | -0.01 | 0.02 | 0.03 | 0.90 | 0.98 | 0.91 | -0.03 | -0.04 | 0.03 | 0.740 | 0.630 | 99.04 | 13.6 |
| 16.0 | 0.23 | 0.18 | 0.17 | 0.01 | 0.00 | 0.02 | 0.84 | 0.90 | 0.84 | 0.02 | 0.01 | 0.02 | 0.732 | 0.586 | 95.10 | 12.5 |
| 16.5 | 0.35 | 0.26 | 0.24 | 0.00 | 0.00 | 0.02 | 0.77 | 0.80 | 0.77 | -0.01 | 0.00 | 0.02 | 0.745 | 0.524 | 87.55 | 10.3 |
| 17.0 | 0.40 | 0.31 | 0.30 | 0.01 | -0.01 | 0.02 | 0.82 | 0.80 | 0.74 | -0.01 | 0.00 | 0.03 | 0.772 | 0.510 | 87.88 | 9.3 |
| 17.5 | 0.40 | 0.33 | 0.33 | 0.00 | 0.01 | 0.00 | 0.76 | 0.72 | 0.71 | -0.01 | 0.00 | 0.03 | 0.763 | 0.477 | 84.61 | 8.5 |
| 18.0 | 0.40 | 0.38 | 0.39 | 0.01 | 0.00 | -0.02 | 0.71 | 0.64 | 0.63 | 0.00 | 0.00 | 0.03 | 0.758 | 0.433 | 79.08 | 7.5 |
| 18.5 | 0.49 | 0.52 | 0.50 | -0.01 | -0.03 | -0.01 | 0.62 | 0.56 | 0.58 | 0.00 | 0.00 | 0.02 | 0.798 | 0.365 | 68.45 | 5.2 |
| 19.0 | 0.61 | 0.57 | 0.55 | 0.02 | -0.02 | 0.00 | 0.70 | 0.61 | 0.58 | 0.01 | -0.03 | 0.01 | 0.846 | 0.371 | 71.46 | 4.6 |
| 19.5 | 0.62 | 0.64 | 0.65 | 0.00 | 0.01 | 0.00 | 0.79 | 0.62 | 0.62 | -0.01 | -0.01 | 0.02 | 0.884 | 0.382 | 75.43 | 4.3 |
| 20.0 | 0.57 | 0.69 | 0.70 | 0.00 | -0.01 | 0.00 | 0.75 | 0.67 | 0.68 | 0.01 | 0.00 | 0.04 | 0.897 | 0.390 | 79.05 | 4.4 |
| 20.5 | 0.50 | 0.68 | 0.70 | 0.00 | 0.01 | -0.04 | 0.85 | 0.78 | 0.77 | 0.00 | -0.01 | 0.02 | 0.906 | 0.443 | 91.95 | 5.5 |
| 21.0 | 0.57 | 0.77 | 0.73 | -0.01 | -0.01 | -0.06 | 0.68 | 0.76 | 0.74 | 0.01 | 0.00 | -0.01 | 0.920 | 0.394 | 83.91 | 4.3 |
| 21.5 | 0.55 | 0.61 | 0.66 | 0.01 | -0.01 | -0.02 | 0.76 | 0.91 | 0.83 | -0.02 | 0.00 | -0.06 | 0.906 | 0.460 | 100.24 | 5.8 |
| 22.0 | 0.61 | 0.62 | 0.66 | 0.02 | 0.03 | 0.02 | 0.87 | 1.02 | 0.99 | 0.03 | -0.03 | -0.06 | 0.944 | 0.510 | 113.61 | 6.5 |
| 22.5 | 0.40 | 0.37 | 0.37 | 0.02 | 0.03 | 0.04 | 0.90 | 1.03 | 1.01 | -0.02 | 0.00 | -0.01 | 0.846 | 0.579 | 132.06 | 9.6 |
| 23.0 | 0.41 | 0.28 | 0.30 | 0.01 | 0.02 | 0.04 | 0.87 | 0.95 | 0.98 | 0.02 | 0.04 | -0.01 | 0.813 | 0.575 | 134.04 | 10.1 |
| 23.5 | 0.22 | 0.19 | 0.22 | 0.00 | 0.00 | 0.02 | 0.78 | 0.78 | 0.80 | 0.00 | 0.04 | 0.03 | 0.716 | 0.549 | 130.87 | 11.8 |
| 24.0 | 0.21 | 0.13 | 0.11 | 0.01 | -0.02 | -0.01 | 0.67 | 0.65 | 0.63 | -0.02 | 0.01 | 0.03 | 0.638 | 0.509 | 123.71 | 13.3 |

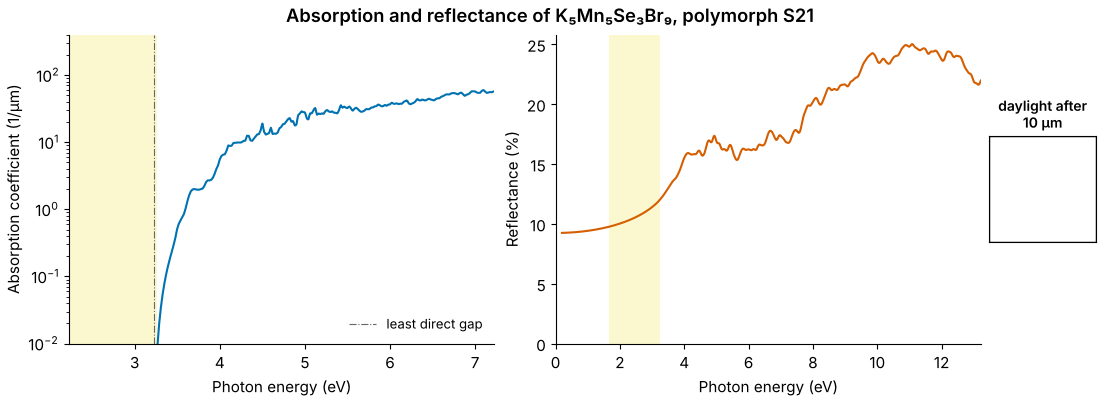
The absorption coefficient of the mean permittivity (left), and the reflectance face on as a mean over polarisations, smoothed by 0.05 eV (middle), moved up by 0.64 eV to HSE06's gap. Yellow marks the visible range. The square is the colour of daylight after 10 µm of the crystal, with no loss to reflection.

Daylight that has passed 10 µm of the crystal has the CIELAB coordinates L* 100, a* 0, b* 0, which is colourless. With no shift it has L* 100, a* -19, b* 44, which is yellow-green. Daylight and the eye are the CIE's standards, D65 and the observer of 1931. Excitons, which are left out, absorb below the gap, and so could colour it.

These are the most prominent peaks of the mean ε₂ between bands below 13 eV, after smoothing by 0.1 eV. The shares are those of the transitions within 0.25 eV of each, by the shells on which they start and end.

| Energy (eV) | ε₂ | Largest shares |
| --- | --- | --- |
| 8.50 | 4.19 | Br p → Mn d 13%, Br p → K d 10% and Mn d → Mn d 8% |

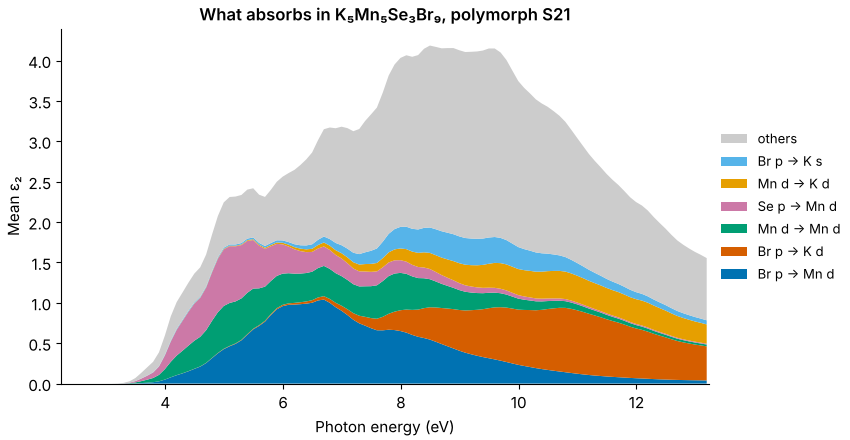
The mean ε₂, moved up by 0.64 eV to HSE06's gap, smoothed by 0.1 eV and split by the shells on which its transitions start and end. The shares are those at the coarser mesh's points, by the states' weights in the atoms' spheres.

#### Energy loss and films

A fast electron loses energy in proportion to −Im(1/ε), which peaks at a plasmon, where ε₁ passes through zero. A peak at which ε₁ stays far from zero comes from transitions between bands, and the main plasmon can lie above the range shown. Local fields, which are left out, move such peaks, and transitions above 30 eV count here only by their static part. The curve is highest near the end of its range, and isn't reliable there, since local fields can damp such a rise strongly and the calculated bands are running out.

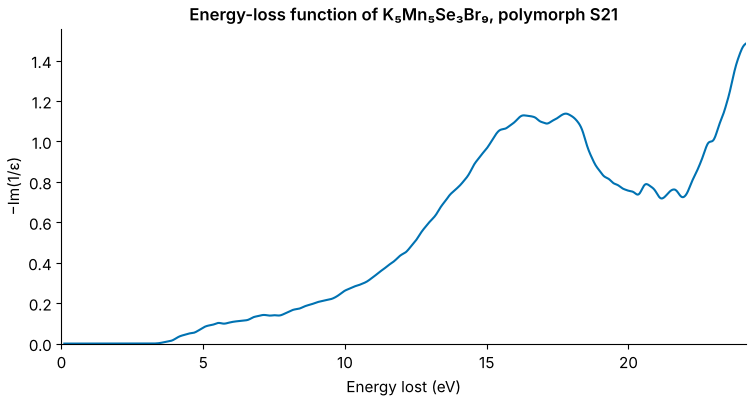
The loss function of the mean permittivity, as fast electrons would see it at small angles, moved up by 0.64 eV to HSE06's gap, smoothed by 0.1 eV.

| Peak (eV) | −Im(1/ε) | ε₁ there | ε₂ there |
| --- | --- | --- | --- |
| 17.78 | 1.14 | 0.36 | 0.70 |

A free-standing film of thickness d passes the share |(1 − r²) e^(iδ) / (1 − r² e^(2iδ))|² of the light, with r = (√ε − 1)/(√ε + 1) and δ = 2π √ε d/λ. The table gives it in %, for the mean permittivity.

| Wavelength (nm) | 50 nm | 200 nm | 1000 nm |
| --- | --- | --- | --- |
| 193 | 9.3 | 0.0 | 0.0 |
| 248 | 19.8 | 0.3 | 0.0 |
| 355 | 60.6 | 57.3 | 56.2 |
| 405 | 62.9 | 100.0 | 99.8 |
| 486 | 67.3 | 68.5 | 95.3 |
| 589 | 73.1 | 74.2 | 67.5 |
| 656 | 76.3 | 88.6 | 91.3 |
| 1064 | 88.5 | 77.6 | 68.9 |
| 1550 | 94.1 | 68.8 | 69.8 |
| 2500 | 97.6 | 77.2 | 68.9 |

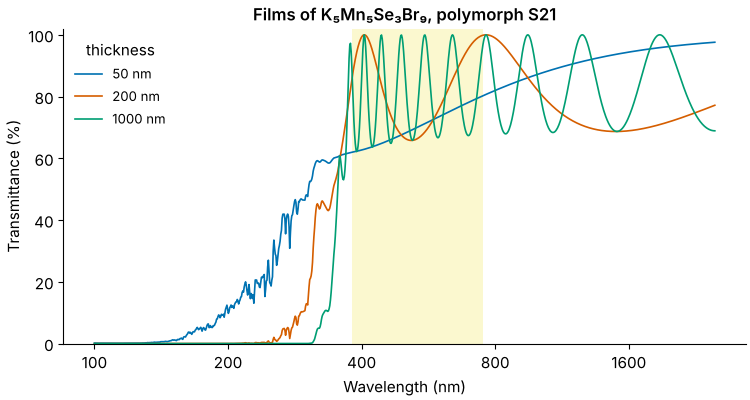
The transmittance of free-standing films of fine grains, with their interference fringes, moved up by 0.64 eV to HSE06's gap. Yellow marks the visible range.

#### Refractive index

Under the gap the principal indices are the roots of the tensor's eigenvalues, and the birefringence is the greatest less the least. The lattice's part, which lowers the index in the infrared, is left out.

| Wavelength (nm) | Least | Middle | Greatest | Mean | Birefringence |
| --- | --- | --- | --- | --- | --- |
| 405 | 1.993 | 2.000 | 2.092 | 2.028 | 0.099 |
| 486 | 1.943 | 1.948 | 2.013 | 1.968 | 0.070 |
| 589 | 1.912 | 1.917 | 1.970 | 1.933 | 0.058 |
| 656 | 1.901 | 1.905 | 1.955 | 1.920 | 0.054 |
| 1064 | 1.873 | 1.877 | 1.920 | 1.890 | 0.046 |
| 1550 | 1.865 | 1.869 | 1.909 | 1.881 | 0.044 |
| 2500 | 1.861 | 1.864 | 1.904 | 1.876 | 0.043 |
| 5000 | 1.859 | 1.862 | 1.901 | 1.874 | 0.042 |

The Abbe number is (n₅₈₉ − 1)/(n₄₈₆ − n₆₅₆) = 0.9331/0.04761 = 20. Infrared phonons and excitons, which are missing, would both lower it.

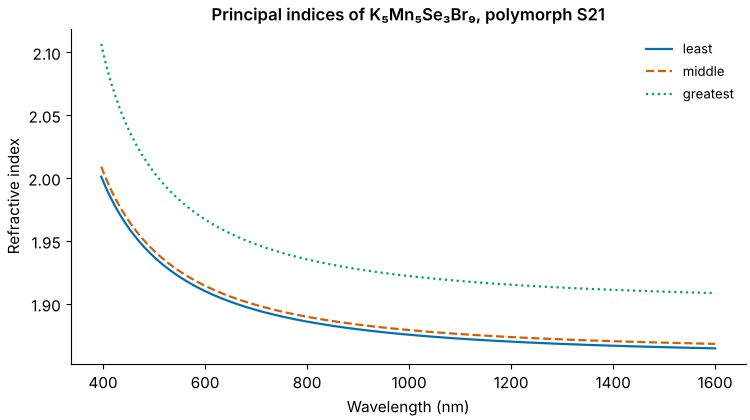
The three principal refractive indices where the crystal doesn't absorb by direct transitions, moved up by 0.64 eV to HSE06's gap. The lattice's part is left out.

Up to 2.42 eV the mean permittivity fits Sellmeier's form n² = 2.1098 + 1.4000 λ²/(λ² − 0.04857), with λ in µm, and misses by 1.1e-04 as a root mean square. From it come the group index, n − λ dn/dλ, and the dispersion of the group velocity, λ³/(2πc²) d²n/dλ². The lattice's part, which turns the dispersion negative in the infrared, is left out.

| Wavelength (nm) | Index | Group index | Dispersion (fs²/mm) |
| --- | --- | --- | --- |
| 589 | 1.933 | 2.070 | 512 |
| 656 | 1.920 | 2.025 | 419 |
| 1064 | 1.890 | 1.925 | 207 |
| 1550 | 1.881 | 1.897 | 132 |
| 2500 | 1.876 | 1.882 | 79 |

#### As a solar absorber

A film of thickness d with a mirror behind it absorbs the share 1 − exp(−2αd) of each energy in the standard spectrum AM1.5G (ASTM G173, 1000 W/m²), which gives its short-circuit current J. Its dark current is taken as the emission of a perfect absorber with its gap of 3.1844 eV, without spin–orbit coupling, at 300 K: J₀ = 2πq (kT)³ (x² + 2x + 2) exp(−x)/(h³c²) = 1.35e-47 mA/cm², with q the electron's charge and x the gap over kT. So a weak edge lowers the current, and isn't allowed to raise the open-circuit voltage, V = kT ln(J/J₀ + 1)/q. The efficiency is the greatest power on the diode's curve, J × V × the fill factor, over the sunlight's. All the sunlight above the gap would give 1.1 mA/cm² and 2.9%, which is Shockley and Queisser's limit. Defects, reflection and transport are left out.

| Thickness (nm) | J (mA/cm²) | Share of the light above the gap (%) | V (V) | Fill factor | Efficiency (%) |
| --- | --- | --- | --- | --- | --- |
| 50 | 0.07 | 7 | 2.722 | 0.947 | 0.2 |
| 100 | 0.13 | 12 | 2.738 | 0.947 | 0.3 |
| 200 | 0.23 | 21 | 2.752 | 0.947 | 0.6 |
| 500 | 0.39 | 35 | 2.765 | 0.947 | 1.0 |
| 1000 | 0.50 | 46 | 2.772 | 0.947 | 1.3 |
| 2000 | 0.60 | 55 | 2.777 | 0.948 | 1.6 |
| 5000 | 0.72 | 66 | 2.782 | 0.948 | 1.9 |

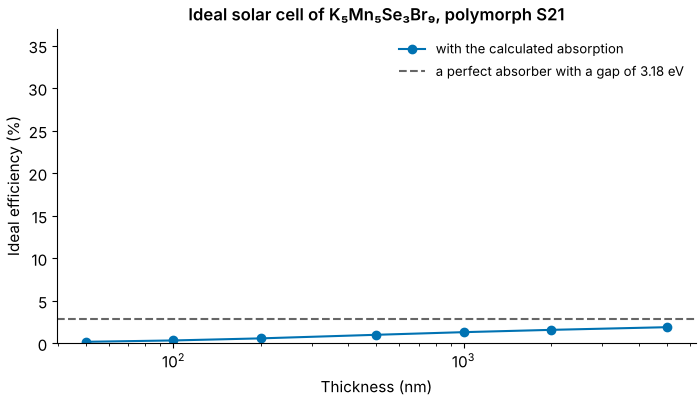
An ideal solar cell's efficiency against the film's thickness, with two passes of the light and a perfect absorber's dark current.

#### Error bars

Each value was found again from the coarser mesh's spectrum, and with the gap raised by its own error bar. Its error bar is the root of the sum of the two changes' squares. That covers the sampling of the Brillouin zone alone. The last column has each value with r²SCAN+rVV10+U's own gap, and so shows how much it hangs on the functional. Neither covers excitons, local fields or the lattice's motion.

|  | Finer mesh | Coarser mesh | Gap raised by its error bar | ± | With no shift |
| --- | --- | --- | --- | --- | --- |
| Mean electronic permittivity after the shift | 3.510 | 3.530 | 3.507 | 0.021 | 3.729 |
| Least principal permittivity | 3.452 | 3.456 | 3.450 | 0.004 | 3.661 |
| Greatest principal permittivity | 3.611 | 3.661 | 3.609 | 0.050 | 3.852 |
| Mean index at 589 nm | 1.9331 | 1.9402 | 1.9323 | 0.0071 | 2.0177 |
| Birefringence at 589 nm without local fields | 0.0577 | 0.0730 | 0.0575 | 0.0154 | 0.0794 |
| Abbe number | 19.6 | 19.0 | 19.7 | 0.6 | – |
| Energy at which absorption first reaches 1 per µm (eV) | 3.595 | 3.511 | 3.602 | 0.085 | 2.971 |
| Absorption 0.5 eV above the least direct gap (1/µm) | 1.97 | 2.35 | 1.97 | 0.39 | 1.61 |
| Absorption 1 eV above the least direct gap (1/µm) | 9.90 | 12.30 | 9.92 | 2.40 | 8.33 |
| Ideal solar efficiency of a 500 nm film (%) | 1.01 | 1.37 | 0.99 | 0.36 | 4.73 |
| Ideal solar efficiency of a 2 µm film (%) | 1.59 | 2.12 | 1.56 | 0.53 | 6.79 |
| Solar limit of a perfect absorber with the same gap (%) | 2.91 | 2.91 | 2.87 | 0.04 | 11.75 |
| Reflectance at 589 nm (%) | 10.12 | 10.23 | 10.11 | 0.11 | 11.37 |

The error bar of HSE06's gaps is the 0.0071 eV between its two meshes, and covers the mesh alone.

#### Limits

The shift rests on HSE06. Another hybrid can give another gap, which the error bars don't cover.

Local fields differ between the axes, so they can change the birefringence by far more than its error bar here. A self-consistent response to a field includes them, and this spectrum doesn't.

Transitions within an open shell (d–d or f–f), which are weak but can set a crystal's colour, aren't described by independent electrons. Nor are the multiplets and the pull of a hole left in such a shell, so an edge that starts on one is rough.

```

mean index at 589 nm: 1.941, not 1.933 (0.4% more)
local fields are still left out, and the other values, tables and pictures keep the first bands
wall time: 1245 s on 16 CPU cores (Intel(R) Xeon(R) Processor)
```

Further known sources of error: the limited number of empty bands.

## Carrier masses of K5Mn5Se3Br9 (S21)

The bands are VASP's, in r²SCAN, with a Hubbard U where the polymorph has one.

The values are those of state S21, which stands for the polymorph.

### The bands

The cell, in Å, is the one relaxed in r²SCAN+rVV10, with 22 atoms. Tensors below are in its Cartesian frame, directions in square brackets are the nearest short multiples of its vectors, within 8°, and k-points are fractions of its reciprocal vectors.

```
    4.2119    -0.0031     0.0047
    1.7535    10.1165     0.0175
    0.0761     3.4549    15.4702
```

The density was found in r²SCAN+U without spin–orbit coupling, in VASP, with plane waves to 500 eV on a 6×3×2 mesh. rVV10, which serves the forces, is left out. U − J is 1.6 eV on Mn d, as fixed by matching HSE06's moment in this compound. The moments were started opposed, as in the lowest of the calculated orders that fit this cell, and the cell ended with 5.0 μB. That state is kept at every temperature. That parts the two spins' edges by 44 meV for holes and 139 meV for electrons. Once heat disorders the moments both spins would count alike, which can double a band's effective density of states and add up to (k/e) ln 2 to the size of its Seebeck coefficient.

VASP printed these iterations, with the energy, its change and the residuals:

```
       N       E                     dE             d eps       ncg     rms          rms(c)
DAV:   1     0.369444772598E+04    0.36944E+04   -0.80262E+04 11456   0.157E+03
DAV:   2     0.508929166494E+03   -0.31855E+04   -0.30848E+04 18576   0.110E+03
DAV:   3    -0.227928359918E+03   -0.73686E+03   -0.70203E+03 19708   0.619E+02
DAV:   4    -0.357496249854E+03   -0.12957E+03   -0.12507E+03 19840   0.296E+02
DAV:   5    -0.380538311318E+03   -0.23042E+02   -0.22333E+02 19840   0.981E+01
DAV:   6    -0.386792765089E+03   -0.62545E+01   -0.60229E+01 19840   0.371E+01    0.440E+01
DAV:   7    -0.314071529466E+03    0.72721E+02   -0.14857E+02 17008   0.110E+02    0.132E+01
DAV:   8    -0.315798705441E+03   -0.17272E+01   -0.28462E+01 19840   0.411E+01    0.857E+00
DAV:   9    -0.315934895709E+03   -0.13619E+00   -0.14102E+01 18992   0.370E+01    0.478E+00
DAV:  10    -0.316214499429E+03   -0.27960E+00   -0.42820E+00 18408   0.134E+01    0.320E+00
DAV:  11    -0.316251686024E+03   -0.37187E-01   -0.12164E+00 17552   0.192E+01    0.123E+00
DAV:  12    -0.316284942973E+03   -0.33257E-01   -0.24528E-01 19428   0.379E+00    0.703E-01
DAV:  13    -0.316289399289E+03   -0.44563E-02   -0.85001E-02 19608   0.335E+00    0.419E-01
DAV:  14    -0.316292702962E+03   -0.33037E-02   -0.22565E-02 18904   0.161E+00    0.277E-01
DAV:  15    -0.316292973306E+03   -0.27034E-03   -0.94034E-03 19336   0.877E-01    0.131E-01
DAV:  16    -0.316292862311E+03    0.11099E-03   -0.31877E-03 18180   0.581E-01    0.822E-02
DAV:  17    -0.316292388323E+03    0.47399E-03   -0.12425E-03 15768   0.397E-01    0.518E-02
DAV:  18    -0.316292334359E+03    0.53964E-04   -0.80431E-04 14528   0.254E-01    0.410E-02
DAV:  19    -0.316292280696E+03    0.53664E-04   -0.10922E-04  8824   0.203E-01    0.236E-02
DAV:  20    -0.316292197701E+03    0.82995E-04   -0.43544E-04 11772   0.275E-01    0.155E-02
DAV:  21    -0.316292200384E+03   -0.26833E-05   -0.27960E-04 10840   0.151E-01    0.111E-02
DAV:  22    -0.316292189072E+03    0.11312E-04   -0.58316E-05  8564   0.102E-01    0.781E-03
DAV:  23    -0.316292189549E+03   -0.47675E-06   -0.43757E-05  8464   0.987E-02
   1 F= -.31629219E+03 E0= -.31629219E+03  d E =-.314112E-28  mag=     5.0001
```

Transport needs the bands' slopes within a few kT of each edge, which a uniform mesh smooths over where a valley is narrow. So the levels were found on a 10×4×4 mesh, and its spacing was then halved, up to three times, wherever a band bends sharply near an edge. That gave 172 distinct k-points, 84 of them on the uniform mesh. 11 valence and 22 conduction levels come within 1.2 eV of the edges, and BoltzTraP2 fitted each by a Fourier series that reaches 114 Å in real space. The density, the levels and the fit took 5101 s on 16 CPUs (AMD EPYC).

These are the levels in eV that VASP returned at the 160 k-points that come nearest to either edge, with the nearest first. V1 is the highest valence level and C1 the lowest conduction level.

| k | V3 | V2 | V1 | C1 | C2 | C3 |
| --- | --- | --- | --- | --- | --- | --- |
| (0, 0, 0) | 1.3482 | 1.5697 | 1.6139 | 4.2128 | 4.4506 | 4.5833 |
| (0, 0, 0.125) | 1.3466 | 1.5694 | 1.6136 | 4.2361 | 4.4574 | 4.5924 |
| (0, 0.125, 0.125) | 1.3457 | 1.5568 | 1.6131 | 4.2662 | 4.4667 | 4.6115 |
| (0, 0, 0.25) | 1.3427 | 1.5686 | 1.6129 | 4.3018 | 4.4710 | 4.6166 |
| (0, 0.125, 0) | 1.3471 | 1.5583 | 1.6129 | 4.2646 | 4.4658 | 4.6069 |
| (0, 0.125, 0.25) | 1.3422 | 1.5551 | 1.6127 | 4.3102 | 4.4740 | 4.6326 |
| (0, 0.125, −0.125) | 1.3457 | 1.5586 | 1.6124 | 4.3060 | 4.4722 | 4.6194 |
| (0, 0, 0.375) | 1.3389 | 1.5678 | 1.6123 | 4.3957 | 4.4811 | 4.6423 |
| (0, 0, 0.5) | 1.3373 | 1.5674 | 1.6121 | 4.4643 | 4.4845 | 4.6088 |
| (0, 0.125, 0.375) | 1.3388 | 1.5542 | 1.6121 | 4.3880 | 4.4815 | 4.6560 |
| (0, 0.125, −0.25) | 1.3423 | 1.5577 | 1.6117 | 4.3821 | 4.4802 | 4.6428 |
| (0, 0.125, 0.5) | 1.3374 | 1.5546 | 1.6115 | 4.4733 | 4.4856 | 4.6595 |
| (0, 0.125, −0.375) | 1.3388 | 1.5560 | 1.6114 | 4.4688 | 4.4854 | 4.6589 |
| (0, 0.25, 0.125) | 1.3446 | 1.5286 | 1.6114 | 4.3811 | 4.4827 | 4.6565 |
| (0, 0.25, 0.25) | 1.3423 | 1.5259 | 1.6113 | 4.4000 | 4.4842 | 4.6625 |
| (0, 0.25, 0) | 1.3453 | 1.5304 | 1.6110 | 4.3976 | 4.4832 | 4.6571 |
| (0, 0.25, 0.375) | 1.3397 | 1.5241 | 1.6109 | 4.4497 | 4.4864 | 4.6695 |
| (0, 0.25, −0.125) | 1.3439 | 1.5305 | 1.6105 | 4.4461 | 4.4856 | 4.6636 |
| (0, 0.25, 0.5) | 1.3383 | 1.5242 | 1.6104 | 4.4885 | 4.5150 | 4.6718 |
| (0, 0.25, −0.25) | 1.3413 | 1.5287 | 1.6101 | 4.4876 | 4.5120 | 4.6697 |
| (0, 0.25, −0.375) | 1.3390 | 1.5261 | 1.6101 | 4.4891 | 4.5532 | 4.6724 |
| (0, 0.375, 0.25) | 1.3425 | 1.4979 | 1.6098 | 4.4895 | 4.5241 | 4.6697 |
| (0, 0.375, 0.125) | 1.3439 | 1.5007 | 1.6097 | 4.4893 | 4.5260 | 4.6703 |
| (0, 0.375, 0.375) | 1.3408 | 1.4954 | 1.6097 | 4.4901 | 4.5425 | 4.6703 |
| (0, 0.375, 0) | 1.3441 | 1.5022 | 1.6095 | 4.4897 | 4.5488 | 4.6713 |
| (0, 0.375, 0.5) | 1.3398 | 1.4948 | 1.6095 | 4.4909 | 4.5742 | 4.6724 |
| (0, 0.375, −0.375) | 1.3400 | 1.4963 | 1.6092 | 4.4909 | 4.6046 | 4.6735 |
| (0, 0.375, −0.125) | 1.3431 | 1.5015 | 1.6092 | 4.4899 | 4.5834 | 4.6730 |
| (0, 0.5, 0.5) | 1.3404 | 1.4829 | 1.6091 | 4.4918 | 4.6030 | 4.6721 |
| (0, 0.375, −0.25) | 1.3414 | 1.4991 | 1.6091 | 4.4906 | 4.6097 | 4.6742 |
| (0, 0.5, 0.375) | 1.3409 | 1.4840 | 1.6091 | 4.4915 | 4.6049 | 4.6722 |
| (0, 0.5, 0.25) | 1.3421 | 1.4867 | 1.6090 | 4.4910 | 4.6110 | 4.6727 |
| (0, 0.5, 0.125) | 1.3433 | 1.4893 | 1.6090 | 4.4909 | 4.6179 | 4.6741 |
| (0, 0.5, 0) | 1.3438 | 1.4903 | 1.6089 | 4.4907 | 4.6211 | 4.6741 |
| (0.05, −0.125, 0) | 1.3345 | 1.5298 | 1.5690 | 4.3583 | 4.4704 | 4.6572 |
| (0.05, −0.125, 0.125) | 1.3328 | 1.5314 | 1.5689 | 4.4021 | 4.4743 | 4.6577 |
| (0.05, −0.25, 0) | 1.3335 | 1.4963 | 1.5686 | 4.4801 | 4.4998 | 4.6682 |
| (0.05, −0.25, −0.125) | 1.3334 | 1.4932 | 1.5685 | 4.4797 | 4.4799 | 4.6679 |
| (0.05, −0.125, −0.125) | 1.3340 | 1.5272 | 1.5685 | 4.3547 | 4.4709 | 4.6592 |
| (0.05, −0.125, 0.25) | 1.3300 | 1.5311 | 1.5683 | 4.4777 | 4.4797 | 4.6586 |
| (0.05, −0.25, 0.125) | 1.3321 | 1.4975 | 1.5682 | 4.4817 | 4.5473 | 4.6681 |
| (0.05, −0.25, −0.25) | 1.3319 | 1.4900 | 1.5681 | 4.4811 | 4.4922 | 4.6676 |
| (0.05, −0.125, −0.25) | 1.3318 | 1.5252 | 1.5677 | 4.3913 | 4.4752 | 4.6602 |
| (0.05, −0.25, 0.25) | 1.3301 | 1.4962 | 1.5676 | 4.4837 | 4.6064 | 4.6684 |
| (0.05, −0.25, −0.375) | 1.3299 | 1.4886 | 1.5675 | 4.4836 | 4.5326 | 4.6680 |
| (0.05, −0.125, 0.375) | 1.3278 | 1.5291 | 1.5675 | 4.4827 | 4.5578 | 4.6580 |
| (0.05, −0.25, 0.375) | 1.3286 | 1.4931 | 1.5672 | 4.4853 | 4.6307 | 4.6681 |
| (0.05, −0.25, 0.5) | 1.3285 | 1.4899 | 1.5672 | 4.4852 | 4.5890 | 4.6681 |
| (0.05, −0.125, −0.375) | 1.3290 | 1.5249 | 1.5671 | 4.4602 | 4.4802 | 4.6594 |
| (0.05, −0.125, 0.5) | 1.3273 | 1.5265 | 1.5670 | 4.4832 | 4.5423 | 4.6584 |
| (0.05, 0, 0.125) | 1.3304 | 1.5554 | 1.5656 | 4.3165 | 4.4683 | 4.6322 |
| (0.05, 0, 0.25) | 1.3272 | 1.5552 | 1.5653 | 4.3846 | 4.4766 | 4.6449 |
| (0.05, 0, 0) | 1.3323 | 1.5546 | 1.5651 | 4.2886 | 4.4644 | 4.6258 |
| (0.05, −0.375, −0.125) | 1.3306 | 1.4710 | 1.5650 | 4.4864 | 4.6215 | 4.6727 |
| (0.05, −0.375, −0.25) | 1.3296 | 1.4676 | 1.5649 | 4.4873 | 4.6151 | 4.6720 |
| (0.05, −0.375, 0) | 1.3306 | 1.4736 | 1.5648 | 4.4864 | 4.6423 | 4.6732 |
| (0.05, −0.375, −0.375) | 1.3282 | 1.4656 | 1.5646 | 4.4879 | 4.6251 | 4.6729 |
| (0.05, −0.375, 0.125) | 1.3297 | 1.4741 | 1.5645 | 4.4873 | 4.6674 | 4.6736 |
| (0.05, 0, 0.375) | 1.3246 | 1.5542 | 1.5644 | 4.4786 | 4.4829 | 4.6487 |
| (0.05, −0.375, 0.5) | 1.3273 | 1.4662 | 1.5643 | 4.4887 | 4.6466 | 4.6736 |
| (0.05, −0.375, 0.25) | 1.3284 | 1.4722 | 1.5642 | 4.4881 | 4.6738 | 4.6791 |
| (0.05, 0, −0.125) | 1.3318 | 1.5534 | 1.5641 | 4.3056 | 4.4678 | 4.6340 |
| (0.05, −0.375, 0.375) | 1.3274 | 1.4689 | 1.5641 | 4.4888 | 4.6691 | 4.6737 |
| (0.05, 0, 0.5) | 1.3241 | 1.5530 | 1.5634 | 4.4850 | 4.5317 | 4.6502 |
| (0.05, 0, −0.25) | 1.3292 | 1.5524 | 1.5632 | 4.3639 | 4.4756 | 4.6460 |
| (0.05, 0, −0.375) | 1.3259 | 1.5523 | 1.5629 | 4.4515 | 4.4823 | 4.6491 |
| (0.05, 0.125, 0.25) | 1.3227 | 1.5551 | 1.5604 | 4.3750 | 4.4816 | 4.6512 |
| (0.05, 0.5, −0.375) | 1.3248 | 1.4685 | 1.5604 | 4.4919 | 4.6742 | 4.6766 |
| (0.05, 0.125, 0.125) | 1.3259 | 1.5562 | 1.5603 | 4.3261 | 4.4764 | 4.6417 |
| (0.05, 0.5, 0.5) | 1.3242 | 1.4686 | 1.5603 | 4.4921 | 4.6666 | 4.6738 |
| (0.05, 0.5, −0.25) | 1.3259 | 1.4706 | 1.5603 | 4.4911 | 4.6758 | 4.6842 |
| (0.05, 0.5, 0.375) | 1.3246 | 1.4710 | 1.5602 | 4.4923 | 4.6592 | 4.6744 |
| (0.05, 0.5, 0.25) | 1.3257 | 1.4740 | 1.5601 | 4.4919 | 4.6588 | 4.6744 |
| (0.05, 0.5, −0.125) | 1.3270 | 1.4737 | 1.5601 | 4.4907 | 4.6758 | 4.6847 |
| (0.05, 0.5, 0) | 1.3274 | 1.4759 | 1.5600 | 4.4909 | 4.6763 | 4.6763 |
| (0.05, 0.5, 0.125) | 1.3268 | 1.4760 | 1.5600 | 4.4911 | 4.6653 | 4.6758 |
| (0.05, 0.125, 0.375) | 1.3204 | 1.5540 | 1.5598 | 4.4565 | 4.4867 | 4.6539 |
| (0.05, 0.125, 0) | 1.3280 | 1.5567 | 1.5593 | 4.3186 | 4.4753 | 4.6388 |
| (0.05, 0.125, 0.5) | 1.3202 | 1.5536 | 1.5587 | 4.4895 | 4.5402 | 4.6538 |
| (0.05, 0.125, −0.125) | 1.3278 | 1.5563 | 1.5582 | 4.3535 | 4.4791 | 4.6476 |
| (0.05, 0.125, −0.375) | 1.3222 | 1.5540 | 1.5578 | 4.4883 | 4.5121 | 4.6543 |
| (0.05, 0.125, −0.25) | 1.3254 | 1.5551 | 1.5575 | 4.4241 | 4.4845 | 4.6533 |
| (0.05, 0.375, 0.375) | 1.3212 | 1.4962 | 1.5574 | 4.4939 | 4.5917 | 4.6706 |
| (0.05, 0.375, 0.25) | 1.3227 | 1.4991 | 1.5573 | 4.4945 | 4.5647 | 4.6731 |
| (0.05, 0.25, 0.25) | 1.3210 | 1.5321 | 1.5572 | 4.4486 | 4.4903 | 4.6655 |
| (0.05, 0.375, 0.5) | 1.3207 | 1.4944 | 1.5571 | 4.4940 | 4.6316 | 4.6716 |
| (0.05, 0.25, 0.375) | 1.3190 | 1.5300 | 1.5570 | 4.4917 | 4.5054 | 4.6651 |
| (0.05, 0.375, 0.125) | 1.3243 | 1.5013 | 1.5568 | 4.4929 | 4.5598 | 4.6722 |
| (0.05, 0.25, 0.125) | 1.3235 | 1.5341 | 1.5567 | 4.4231 | 4.4887 | 4.6662 |
| (0.05, 0.375, −0.375) | 1.3214 | 1.4948 | 1.5567 | 4.4937 | 4.6626 | 4.6724 |
| (0.05, 0.375, 0) | 1.3251 | 1.5016 | 1.5564 | 4.4925 | 4.5793 | 4.6732 |
| (0.05, 0.25, 0.5) | 1.3187 | 1.5291 | 1.5562 | 4.4929 | 4.5750 | 4.6651 |
| (0.05, 0.375, −0.25) | 1.3231 | 1.4971 | 1.5562 | 4.4931 | 4.6541 | 4.6741 |
| (0.05, 0.375, −0.125) | 1.3246 | 1.4999 | 1.5561 | 4.4926 | 4.6159 | 4.6738 |
| (0.05, 0.25, 0) | 1.3250 | 1.5350 | 1.5558 | 4.4331 | 4.4886 | 4.6670 |
| (0.05, 0.25, −0.375) | 1.3203 | 1.5300 | 1.5553 | 4.4928 | 4.6005 | 4.6656 |
| (0.05, 0.25, −0.125) | 1.3247 | 1.5341 | 1.5550 | 4.4768 | 4.4898 | 4.6671 |
| (0.05, 0.25, −0.25) | 1.3227 | 1.5320 | 1.5548 | 4.4916 | 4.5432 | 4.6667 |
| (0.1, 0, 0.25) | 1.2667 | 1.4581 | 1.5303 | 4.4795 | 4.5843 | 4.6196 |
| (0.1, 0, 0.5) | 1.2663 | 1.4552 | 1.5284 | 4.4830 | 4.6196 | 4.6952 |
| (0.1, 0, 0) | 1.2700 | 1.4582 | 1.5282 | 4.4749 | 4.4891 | 4.6185 |
| (0.1, 0, −0.25) | 1.2696 | 1.4552 | 1.5263 | 4.4792 | 4.5423 | 4.6192 |
| (0.1, 0.25, 0) | 1.2496 | 1.4466 | 1.5254 | 4.4903 | 4.5822 | 4.6310 |
| (0.1, 0.25, 0.25) | 1.2464 | 1.4481 | 1.5236 | 4.4913 | 4.6125 | 4.6313 |
| (0.1, 0.25, −0.25) | 1.2508 | 1.4445 | 1.5226 | 4.4927 | 4.6308 | 4.6703 |
| (0.1, 0.25, 0.5) | 1.2476 | 1.4461 | 1.5208 | 4.4933 | 4.6312 | 4.7370 |
| (0.2, 0.25, 0.5) | 0.9802 | 1.2774 | 1.5069 | 4.4952 | 4.5077 | 4.7748 |
| (0.2, 0.25, 0.25) | 0.9780 | 1.2794 | 1.5067 | 4.4954 | 4.5038 | 4.7766 |
| (0.2, 0.25, −0.25) | 0.9809 | 1.2788 | 1.5063 | 4.4938 | 4.5083 | 4.7773 |
| (0.2, 0.25, 0) | 0.9788 | 1.2809 | 1.5061 | 4.4943 | 4.5045 | 4.7795 |
| (0.2, 0, 0.5) | 1.0234 | 1.2820 | 1.4860 | 4.4862 | 4.5025 | 4.7805 |
| (0.2, 0, 0.25) | 1.0226 | 1.2842 | 1.4856 | 4.4868 | 4.5009 | 4.7816 |
| (0.2, 0, −0.25) | 1.0242 | 1.2842 | 1.4825 | 4.4861 | 4.4991 | 4.7818 |
| (0.2, 0, 0) | 1.0234 | 1.2864 | 1.4820 | 4.4871 | 4.4970 | 4.7840 |
| (0.4, 0.25, 0) | 0.7182 | 0.9573 | 1.3502 | 4.3517 | 4.6833 | 4.7305 |
| (0.4, 0.25, −0.25) | 0.7092 | 0.9531 | 1.3503 | 4.3519 | 4.6849 | 4.7322 |
| (0.4, 0.25, 0.25) | 0.7125 | 0.9578 | 1.3500 | 4.3526 | 4.6831 | 4.7294 |
| (0.4, 0.25, 0.5) | 0.7031 | 0.9537 | 1.3501 | 4.3526 | 4.6855 | 4.7312 |
| (0.4, 0, −0.25) | 0.7086 | 0.9518 | 1.2919 | 4.3637 | 4.6774 | 4.7328 |
| (0.4, 0, 0.5) | 0.7054 | 0.9526 | 1.2893 | 4.3644 | 4.6784 | 4.7312 |
| (0.1, −0.25, 0) | 1.2792 | 1.4593 | 1.4621 | 4.4772 | 4.6414 | 4.7035 |
| (0.1, −0.25, −0.25) | 1.2787 | 1.4527 | 1.4610 | 4.4782 | 4.6419 | 4.6882 |
| (0.4, 0, 0) | 0.7093 | 0.9532 | 1.2910 | 4.3659 | 4.6757 | 4.7333 |
| (0.1, −0.25, 0.25) | 1.2771 | 1.4606 | 1.4607 | 4.4799 | 4.6416 | 4.7785 |
| (0.4, 0, 0.25) | 0.7059 | 0.9539 | 1.2885 | 4.3669 | 4.6771 | 4.7333 |
| (0.1, −0.25, 0.5) | 1.2767 | 1.4542 | 1.4595 | 4.4805 | 4.6416 | 4.7545 |
| (0.1, 0.5, 0) | 1.2614 | 1.4511 | 1.4561 | 4.4889 | 4.6518 | 4.7704 |
| (0.4, 0.5, 0.25) | 0.7316 | 0.9577 | 1.3426 | 4.3708 | 4.6739 | 4.7279 |
| (0.4, 0.5, 0.5) | 0.7226 | 0.9547 | 1.3442 | 4.3711 | 4.6731 | 4.7297 |
| (0.1, 0.5, 0.25) | 1.2599 | 1.4510 | 1.4555 | 4.4897 | 4.6517 | 4.7691 |
| (0.4, 0.5, 0) | 0.7268 | 0.9549 | 1.3434 | 4.3718 | 4.6750 | 4.7297 |
| (0.4, 0.5, −0.25) | 0.7177 | 0.9518 | 1.3450 | 4.3720 | 4.6744 | 4.7315 |
| (0.1, 0.5, −0.25) | 1.2611 | 1.4507 | 1.4512 | 4.4898 | 4.6506 | 4.7701 |
| (0.1, 0.5, 0.5) | 1.2596 | 1.4501 | 1.4511 | 4.4909 | 4.6513 | 4.7696 |
| (0.3, 0.25, 0.5) | 0.7696 | 1.1164 | 1.4486 | 4.3858 | 4.5652 | 4.7380 |
| (0.3, 0.25, 0.25) | 0.7717 | 1.1191 | 1.4473 | 4.3847 | 4.5631 | 4.7385 |
| (0.3, 0.25, −0.25) | 0.7722 | 1.1178 | 1.4470 | 4.3841 | 4.5656 | 4.7380 |
| (0.5, 0.5, 0.5) | 0.7244 | 0.8780 | 1.3155 | 4.3800 | 4.7307 | 4.7745 |
| (0.5, 0.5, 0.25) | 0.7245 | 0.8766 | 1.3163 | 4.3805 | 4.7282 | 4.7695 |
| (0.3, 0.25, 0) | 0.7740 | 1.1205 | 1.4457 | 4.3834 | 4.5646 | 4.7384 |
| (0.5, 0.5, 0) | 0.7248 | 0.8752 | 1.3170 | 4.3812 | 4.7252 | 4.7671 |
| (0.5, 0.25, 0.5) | 0.7085 | 0.8723 | 1.2758 | 4.3820 | 4.7266 | 4.7689 |
| (0.5, 0.25, −0.25) | 0.7088 | 0.8712 | 1.2764 | 4.3824 | 4.7227 | 4.7714 |
| (0.5, 0.25, 0.25) | 0.7147 | 0.8705 | 1.2779 | 4.3827 | 4.7287 | 4.7685 |
| (0.4, −0.25, 0.5) | 0.7222 | 0.9528 | 1.2839 | 4.3831 | 4.6671 | 4.7226 |
| (0.5, 0.25, 0) | 0.7149 | 0.8694 | 1.2785 | 4.3832 | 4.7246 | 4.7733 |
| (0.2, 0.5, 0.25) | 0.9754 | 1.2783 | 1.4428 | 4.4939 | 4.5294 | 4.7619 |
| (0.2, 0.5, 0) | 0.9771 | 1.2797 | 1.4423 | 4.4935 | 4.5297 | 4.7652 |
| (0.4, −0.25, 0.25) | 0.7239 | 0.9543 | 1.2814 | 4.3845 | 4.6678 | 4.7236 |
| (0.4, −0.25, −0.25) | 0.7177 | 0.9503 | 1.2856 | 4.3845 | 4.6663 | 4.7255 |
| (0.5, 0, 0.5) | 0.6929 | 0.8679 | 1.2347 | 4.3850 | 4.7212 | 4.7689 |
| (0.2, 0.5, 0.5) | 0.9783 | 1.2773 | 1.4409 | 4.4958 | 4.5292 | 4.7586 |
| (0.5, 0, 0.25) | 0.6978 | 0.8655 | 1.2375 | 4.3861 | 4.7223 | 4.7699 |
| (0.4, −0.25, 0) | 0.7196 | 0.9517 | 1.2831 | 4.3862 | 4.6668 | 4.7264 |
| (0.2, 0.5, −0.25) | 0.9800 | 1.2786 | 1.4404 | 4.4953 | 4.5296 | 4.7636 |
| (0.5, 0, 0) | 0.7023 | 0.8630 | 1.2403 | 4.3871 | 4.7238 | 4.7703 |
| (0.3, 0, −0.25) | 0.7855 | 1.1209 | 1.3997 | 4.3891 | 4.5535 | 4.7375 |
| (0.3, 0, 0) | 0.7858 | 1.1231 | 1.3979 | 4.3903 | 4.5524 | 4.7374 |
| (0.3, 0, 0.5) | 0.7829 | 1.1195 | 1.4014 | 4.3915 | 4.5551 | 4.7387 |
| (0.3, 0, 0.25) | 0.7833 | 1.1217 | 1.3996 | 4.3929 | 4.5533 | 4.7383 |

BoltzTraP2 returned 1.6139 eV for the valence band's top and 4.2128 eV for the conduction band's bottom. Their difference is a gap of 2.599 eV, against 1.666 eV in the run that relaxed the cell, which had rVV10 and other settings, and no Hubbard term. The gap is left as it is, with no hybrid's correction.

A series can swing between its points, so 32 further k-points beside the edges were calculated and kept out of the fit:

| k | V1 calculated | V1 fitted | C1 calculated | C1 fitted |
| --- | --- | --- | --- | --- |
| (0.007, −0.007, 0.011) | 1.6129 | 1.6129 | 4.2151 | 4.2150 |
| (0.005, 0.039, −0.028) | 1.6129 | 1.6129 | 4.2208 | 4.2208 |
| (−0.019, 0.024, 0.071) | 1.6065 | 1.6065 | 4.2317 | 4.2317 |
| (−0.035, 0.102, −0.057) | 1.5911 | 1.5911 | 4.3111 | 4.3104 |
| (0.007, −0.007, 0.261) | 1.6120 | 1.6120 | 4.3147 | 4.3143 |
| (0.005, 0.039, 0.222) | 1.6125 | 1.6125 | 4.2787 | 4.2787 |
| (−0.019, 0.024, 0.321) | 1.6051 | 1.6051 | 4.3533 | 4.3515 |
| (−0.035, 0.102, 0.193) | 1.5903 | 1.5903 | 4.3179 | 4.3180 |
| (0.007, −0.007, −0.489) | 1.6110 | 1.6111 | 4.4642 | 4.4641 |
| (0.005, 0.039, 0.472) | 1.6113 | 1.6113 | 4.4552 | 4.4560 |
| (−0.019, 0.024, −0.429) | 1.6051 | 1.6051 | 4.4600 | 4.4595 |
| (−0.035, 0.102, 0.443) | 1.5892 | 1.5892 | 4.4677 | 4.4687 |
| (0.007, 0.243, 0.011) | 1.6091 | 1.6090 | 4.3827 | 4.3828 |
| (0.005, 0.289, −0.028) | 1.6091 | 1.6090 | 4.4527 | 4.4529 |
| (−0.019, 0.274, 0.071) | 1.6058 | 1.6060 | 4.4371 | 4.4352 |
| (−0.035, 0.352, −0.057) | 1.5879 | 1.5879 | 4.4866 | 4.4869 |
| (0.007, 0.243, 0.261) | 1.6095 | 1.6094 | 4.3950 | 4.3950 |
| (0.005, 0.289, 0.222) | 1.6097 | 1.6096 | 4.4312 | 4.4311 |
| (−0.019, 0.274, 0.321) | 1.6055 | 1.6056 | 4.4634 | 4.4624 |
| (−0.035, 0.352, 0.193) | 1.5882 | 1.5882 | 4.4864 | 4.4867 |
| (0.407, 0.243, 0.011) | 1.3422 | 1.3422 | 4.3527 | 4.3536 |
| (0.405, 0.289, −0.028) | 1.3509 | 1.3509 | 4.3537 | 4.3542 |
| (0.381, 0.274, 0.071) | 1.3715 | 1.3714 | 4.3515 | 4.3491 |
| (0.365, 0.352, −0.057) | 1.3874 | 1.3873 | 4.3594 | 4.3557 |
| (0.407, 0.243, 0.261) | 1.3419 | 1.3419 | 4.3536 | 4.3545 |
| (0.405, 0.289, 0.222) | 1.3507 | 1.3508 | 4.3540 | 4.3547 |
| (0.381, 0.274, 0.321) | 1.3721 | 1.3719 | 4.3528 | 4.3501 |
| (0.365, 0.352, 0.193) | 1.3875 | 1.3873 | 4.3594 | 4.3556 |
| (0.407, 0.243, −0.239) | 1.3422 | 1.3422 | 4.3528 | 4.3536 |
| (0.405, 0.289, −0.278) | 1.3512 | 1.3511 | 4.3540 | 4.3546 |
| (0.381, 0.274, −0.179) | 1.3719 | 1.3719 | 4.3518 | 4.3493 |
| (0.365, 0.352, −0.307) | 1.3890 | 1.3887 | 4.3603 | 4.3566 |

Over all the bands, weighted by how near each level is to its edge, the root mean square miss is 0.8 meV. The series doesn't overshoot the calculated edges.

### Valleys and band edges

A valley is a minimum of a band's distance from the gap. Minima with a barrier of under 15 meV between them count as one valley, which is placed at a point of symmetry if it holds one, and its depth is that of its lowest point. These lie within 0.3 eV of their edge. Copies are those that symmetry makes, less any that are joined in that way, and more copies or bands hold more carriers at the same energy. Each band here holds one electron to a cell, since the two spins are counted apart.

| Carriers | k | Depth (eV) | Copies | Bands |
| --- | --- | --- | --- | --- |
| holes | (0, 0, 0) | 0.000 | 1 | 1 |
| holes | (0, 0, 0) | 0.044 | 1 | 1 |
| holes | (0, 0, 0) | 0.266 | 1 | 1 |
| electrons | (0, 0, 0) | 0.000 | 1 | 1 |
| electrons | (0.365, 0.194, −0.125) | 0.134 | 2 | 1 |
| electrons | (0, 0, 0) | 0.238 | 1 | 1 |

The highest valence band is 0.75 eV wide among the calculated points, and the lowest conduction band 0.62 eV.

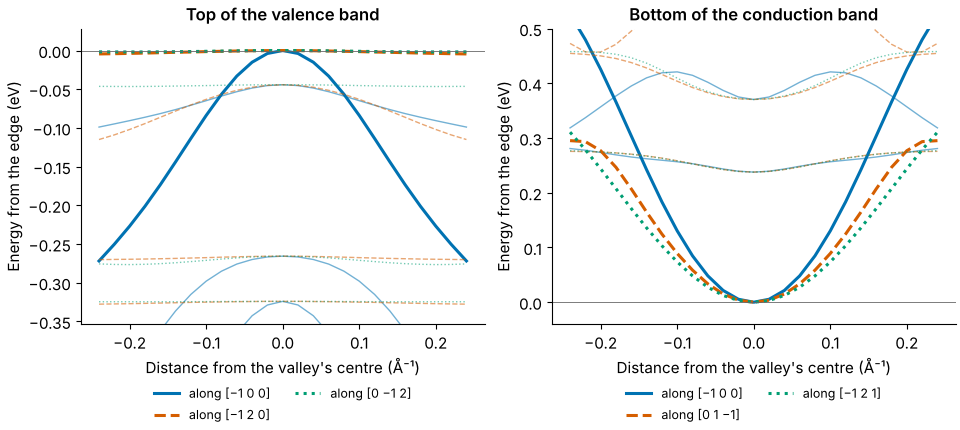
The interpolated bands of K5Mn5Se3Br9 (S21) near each edge, in r²SCAN+U, along the three principal axes of that side's conductivity. Thick lines are the band at the edge, and thin ones any of the next three that come into view. The two panels have their own scales.

The band at the holes' edge, in eV from that edge, through k = (0, 0, 0):

| Distance (Å⁻¹) | Along [−1 0 0] | Along [−1 2 0] | Along [0 −1 2] |
| --- | --- | --- | --- |
| −0.24 | −0.2719 | −0.0044 | −0.0017 |
| −0.22 | −0.2503 | −0.0041 | −0.0018 |
| −0.20 | −0.2269 | −0.0037 | −0.0018 |
| −0.18 | −0.2013 | −0.0033 | −0.0018 |
| −0.16 | −0.1735 | −0.0028 | −0.0017 |
| −0.14 | −0.1439 | −0.0023 | −0.0015 |
| −0.12 | −0.1136 | −0.0019 | −0.0013 |
| −0.10 | −0.0839 | −0.0014 | −0.0010 |
| −0.08 | −0.0565 | −0.0010 | −0.0007 |
| −0.06 | −0.0330 | −0.0006 | −0.0004 |
| −0.04 | −0.0151 | −0.0003 | −0.0002 |
| −0.02 | −0.0038 | −0.0001 | 0.0000 |
| 0.00 | 0.0000 | 0.0000 | 0.0000 |
| 0.02 | −0.0038 | −0.0001 | 0.0000 |
| 0.04 | −0.0151 | −0.0003 | −0.0002 |
| 0.06 | −0.0330 | −0.0006 | −0.0004 |
| 0.08 | −0.0565 | −0.0010 | −0.0007 |
| 0.10 | −0.0839 | −0.0014 | −0.0010 |
| 0.12 | −0.1136 | −0.0019 | −0.0013 |
| 0.14 | −0.1439 | −0.0023 | −0.0015 |
| 0.16 | −0.1735 | −0.0028 | −0.0017 |
| 0.18 | −0.2013 | −0.0033 | −0.0018 |
| 0.20 | −0.2269 | −0.0037 | −0.0018 |
| 0.22 | −0.2503 | −0.0041 | −0.0018 |
| 0.24 | −0.2719 | −0.0044 | −0.0017 |

Its rise is its mean move away from the gap at ±0.04 Å⁻¹, and a parabola has m/mₑ = 3.81 eV Å² × k² over that rise. These masses are the fitted series' at this one point, and the next section's average over all the warm carriers. A rise that is smaller than the fit's miss of 0.8 meV gives only a rough one.

| Along | Rise (meV) | Mass (mₑ) |
| --- | --- | --- |
| [−1 0 0] | 15.10 | 0.40 |
| [−1 2 0] | 0.30 | 20 |
| [0 −1 2] | 0.20 | flat |

The band at the electrons' edge, in eV from that edge, through k = (0, 0, 0):

| Distance (Å⁻¹) | Along [−1 0 0] | Along [0 1 −1] | Along [−1 2 1] |
| --- | --- | --- | --- |
| −0.24 | 0.5266 | 0.2953 | 0.3108 |
| −0.22 | 0.4799 | 0.2935 | 0.2787 |
| −0.20 | 0.4256 | 0.2769 | 0.2438 |
| −0.18 | 0.3660 | 0.2466 | 0.2075 |
| −0.16 | 0.3039 | 0.2071 | 0.1711 |
| −0.14 | 0.2421 | 0.1647 | 0.1359 |
| −0.12 | 0.1834 | 0.1246 | 0.1032 |
| −0.10 | 0.1304 | 0.0891 | 0.0737 |
| −0.08 | 0.0848 | 0.0586 | 0.0481 |
| −0.06 | 0.0482 | 0.0336 | 0.0274 |
| −0.04 | 0.0215 | 0.0150 | 0.0123 |
| −0.02 | 0.0054 | 0.0037 | 0.0031 |
| 0.00 | 0.0000 | 0.0000 | 0.0000 |
| 0.02 | 0.0054 | 0.0037 | 0.0031 |
| 0.04 | 0.0215 | 0.0150 | 0.0123 |
| 0.06 | 0.0482 | 0.0336 | 0.0274 |
| 0.08 | 0.0848 | 0.0586 | 0.0481 |
| 0.10 | 0.1304 | 0.0891 | 0.0737 |
| 0.12 | 0.1834 | 0.1246 | 0.1032 |
| 0.14 | 0.2421 | 0.1647 | 0.1359 |
| 0.16 | 0.3039 | 0.2071 | 0.1711 |
| 0.18 | 0.3660 | 0.2466 | 0.2075 |
| 0.20 | 0.4256 | 0.2769 | 0.2438 |
| 0.22 | 0.4799 | 0.2935 | 0.2787 |
| 0.24 | 0.5266 | 0.2953 | 0.3108 |

Its rises and masses are found in the same way.

| Along | Rise (meV) | Mass (mₑ) |
| --- | --- | --- |
| [−1 0 0] | 21.50 | 0.28 |
| [0 1 −1] | 15.00 | 0.41 |
| [−1 2 1] | 12.30 | 0.50 |

### Effective masses

The mass that counts for conduction averages over every valley and band that the carriers occupy. With one time τ between collisions, σ = ne²τ/m, so the calculated σ/τ and n give the tensor 1/m without any knowledge of τ.

For holes at 300 K, BoltzTraP2 returned these densities and conductivities, with σ/τ in 10¹⁶ S/(m s):

| Fermi level into the band (eV) | Holes per cm³ | xx | xy | xz | yy | yz | zz |
| --- | --- | --- | --- | --- | --- | --- | --- |
| −0.230 | 1.41×10¹⁶ | 0.0755 | −0.0006 | 0.0001 | 0.0026 | 0.0000 | 0.0000 |
| −0.210 | 3.06×10¹⁶ | 0.1636 | −0.0012 | 0.0001 | 0.0057 | 0.0000 | 0.0001 |
| −0.190 | 6.64×10¹⁶ | 0.3545 | −0.0027 | 0.0003 | 0.0124 | 0.0000 | 0.0001 |
| −0.170 | 1.44×10¹⁷ | 0.7680 | −0.0058 | 0.0007 | 0.0269 | 0.0000 | 0.0003 |
| −0.150 | 3.11×10¹⁷ | 1.6631 | −0.0125 | 0.0015 | 0.0583 | 0.0001 | 0.0007 |
| −0.130 | 6.74×10¹⁷ | 3.5967 | −0.0272 | 0.0032 | 0.1263 | 0.0002 | 0.0014 |
| −0.110 | 1.45×10¹⁸ | 7.7578 | −0.0590 | 0.0070 | 0.2736 | 0.0004 | 0.0031 |
| −0.090 | 3.13×10¹⁸ | 16.6384 | −0.1283 | 0.0150 | 0.5918 | 0.0009 | 0.0067 |
| −0.070 | 6.65×10¹⁸ | 35.2626 | −0.2794 | 0.0319 | 1.2773 | 0.0021 | 0.0143 |
| −0.050 | 1.39×10¹⁹ | 72.9475 | −0.6107 | 0.0661 | 2.7439 | 0.0046 | 0.0301 |
| −0.030 | 2.79×10¹⁹ | 144.1280 | −1.3369 | 0.1307 | 5.8397 | 0.0103 | 0.0612 |
| −0.010 | 5.28×10¹⁹ | 263.5390 | −2.8962 | 0.2385 | 12.2095 | 0.0231 | 0.1194 |
| +0.010 | 9.19×10¹⁹ | 432.2710 | −6.0313 | 0.3864 | 24.7305 | 0.0491 | 0.2221 |

Between those rows, the 1.0×10¹⁷ holes per cm³ of a net doping of 10¹⁷ have this σ/τ, in the same unit:

```
    0.5341    -0.0040     0.0005
   -0.0040     0.0187     0.0000
    0.0005     0.0000     0.0002
```

Dividing by ne²/mₑ = 0.2818, also in that unit, gives 1/m in 1/mₑ:

```
    1.895    -0.014     0.002
   -0.014     0.066     0.000
    0.002     0.000     0.001
```

Its principal masses are 0.53 along [1 0 0], 15 along [−1 2 0] and over 30 along [0 −1 2]. The conductivity mass of grains side by side is their harmonic mean, 1.53 mₑ. The Fermi level lies 0.179 eV from the edge, inside the gap, where one parabolic band of free electrons would hold 2.43×10¹⁶ per cm³. The density-of-states mass is therefore (1.00×10¹⁷/2.43×10¹⁶)^(2/3) = 2.57 mₑ.

With four different tenths of the k-points left out of the fit, though never the two at the edges, the conductivity mass is 1.529, 1.529, 1.530 and 1.528. Its largest change, 9.2×10⁻⁴ mₑ, is taken as the error from the sampling.

For electrons at 300 K, BoltzTraP2 returned these densities and conductivities, with σ/τ in 10¹⁶ S/(m s):

| Fermi level into the band (eV) | Electrons per cm³ | xx | xy | xz | yy | yz | zz |
| --- | --- | --- | --- | --- | --- | --- | --- |
| −0.149 | 1.39×10¹⁶ | 0.0981 | −0.0020 | 0.0020 | 0.0546 | −0.0048 | 0.0611 |
| −0.129 | 3.02×10¹⁶ | 0.2124 | −0.0043 | 0.0043 | 0.1182 | −0.0103 | 0.1323 |
| −0.109 | 6.53×10¹⁶ | 0.4593 | −0.0093 | 0.0092 | 0.2555 | −0.0223 | 0.2859 |
| −0.089 | 1.41×10¹⁷ | 0.9898 | −0.0200 | 0.0199 | 0.5505 | −0.0480 | 0.6158 |
| −0.069 | 3.03×10¹⁷ | 2.1195 | −0.0429 | 0.0427 | 1.1780 | −0.1026 | 1.3176 |
| −0.049 | 6.45×10¹⁷ | 4.4793 | −0.0907 | 0.0907 | 2.4860 | −0.2166 | 2.7795 |
| −0.029 | 1.35×10¹⁸ | 9.2300 | −0.1869 | 0.1886 | 5.1083 | −0.4450 | 5.7061 |
| −0.009 | 2.74×10¹⁸ | 18.2107 | −0.3689 | 0.3784 | 10.0243 | −0.8730 | 11.1757 |
| +0.011 | 5.35×10¹⁸ | 33.7256 | −0.6849 | 0.7196 | 18.3853 | −1.6006 | 20.4199 |
| +0.031 | 1.00×10¹⁹ | 57.9535 | −1.1829 | 1.2797 | 31.0892 | −2.7035 | 34.2968 |
| +0.051 | 1.83×10¹⁹ | 92.7258 | −1.9083 | 2.1200 | 48.5201 | −4.2062 | 52.9375 |
| +0.071 | 3.29×10¹⁹ | 140.2950 | −2.9226 | 3.2845 | 70.7709 | −6.0915 | 75.9235 |
| +0.091 | 5.94×10¹⁹ | 204.5900 | −4.3274 | 4.7933 | 98.0194 | −8.3188 | 102.6490 |

Between those rows, the 1.0×10¹⁷ electrons per cm³ of a net doping of 10¹⁷ have this σ/τ, in the same unit:

```
    0.7030    -0.0142     0.0141
   -0.0142     0.3910    -0.0341
    0.0141    -0.0341     0.4375
```

Dividing by ne²/mₑ = 0.2818, also in that unit, gives 1/m in 1/mₑ:

```
    2.495    -0.051     0.050
   -0.051     1.388    -0.121
    0.050    -0.121     1.553
```

Its principal masses are 0.40 along [1 0 0], 0.62 along [0 −1 1] and 0.76 along [−1 2 1]. The conductivity mass of grains side by side is their harmonic mean, 0.552 mₑ. The Fermi level lies 0.098 eV from the edge, inside the gap, where one parabolic band of free electrons would hold 5.66×10¹⁷ per cm³. The density-of-states mass is therefore (1.00×10¹⁷/5.66×10¹⁷)^(2/3) = 0.315 mₑ.

With four different tenths of the k-points left out of the fit, though never the two at the edges, the conductivity mass is 0.5531, 0.5522, 0.5528 and 0.5514. Its largest change, 0.0011 mₑ, is taken as the error from the sampling. BoltzTraP2's four fits and sums, for both carriers, took 11 s on 4 CPUs (AMD EPYC).

Hotter carriers reach further from the edge, where a band is no longer a parabola and other valleys begin:

| Carriers | T (K) | Lightest | Middle | Heaviest | Conductivity mass | Density-of-states mass |
| --- | --- | --- | --- | --- | --- | --- |
| holes | 300 | 0.528 | 15.1 | over 30 | 1.53 | 2.57 |
| holes | 600 | 0.836 | 9.40 | over 30 | 2.30 | 2.20 |
| holes | 900 | 1.17 | 10.6 | over 30 | 3.16 | 2.07 |
| electrons | 300 | 0.400 | 0.621 | 0.756 | 0.552 | 0.315 |
| electrons | 600 | 1.12 | 2.29 | 2.71 | 1.77 | 0.728 |
| electrons | 900 | 1.73 | 4.44 | 5.23 | 3.01 | 1.06 |

### The undoped crystal

A band holds carriers as N = 2(m kT/2πħ²)^(3/2) levels at its edge would, with m the density-of-states mass above. Heat then excites nᵢ = √(N_c N_v) exp(−E_g/2kT) of each kind. The gap is 2.599 eV, as these bands have it, and is kept at its value for atoms at rest.

| T (K) | N_c (per cm³) | N_v (per cm³) | E_g/2kT | nᵢ (per cm³) | Fermi level above the valence top (eV) |
| --- | --- | --- | --- | --- | --- |
| 300 | 4.43×10¹⁸ | 1.03×10²⁰ | 50.26 | 0.00317 | 1.340 |
| 600 | 4.41×10¹⁹ | 2.32×10²⁰ | 25.13 | 1.23×10⁹ | 1.342 |
| 900 | 1.43×10²⁰ | 3.88×10²⁰ | 16.75 | 1.25×10¹³ | 1.338 |

### The Hall effect

With one kind of carrier alone, a Hall measurement gives n/r in place of the carriers' density n. With one time between collisions, the factor r is 1 for a single parabolic band, and departs from it where bands are warped or where light and heavy carriers conduct together. The sums were taken on a mesh of 125×49×33. For each carrier, S is the sum of v²(−∂f/∂E) along an axis, in 1/mₑ, and A is that of the slopes times the band's curvature in the plane of two axes, in 1/mₑ². For a field along axis 3, r₃ = A₁₂/(S₁S₂), and likewise for the others. None is given where the carriers would have to move along an axis with a mass over 3, since they would hop. A time that changes with energy would raise r. The fit and these sums took 14 s on 16 CPUs (AMD EPYC).

For electrons, axes 1, 2 and 3 lie along [−1 0 0], [0 1 −1] and [−1 2 1].

| T (K) | Per cm³ | S₁ | S₂ | S₃ | A₂₃ | A₁₃ | A₁₂ | r₁ | r₂ | r₃ |
| --- | --- | --- | --- | --- | --- | --- | --- | --- | --- | --- |
| 300 | 10¹⁷ | 2.499 | 1.611 | 1.324 | 3.017 | 4.508 | 5.527 | 1.42 | 1.36 | 1.37 |
| 300 | 10¹⁹ | 2.057 | 1.264 | 1.047 | 2.295 | 3.497 | 4.283 | 1.73 | 1.62 | 1.65 |
| 300 | 10²⁰ | 0.9990 | 0.4857 | 0.4207 | 0.8008 | 1.293 | 1.573 | 3.92 | 3.08 | 3.24 |
| 600 | 10¹⁷ | 0.8912 | 0.4344 | 0.3706 | 0.7374 | 1.173 | 1.420 | 4.58 | 3.55 | 3.67 |
| 600 | 10¹⁹ | 0.8578 | 0.4100 | 0.3509 | 0.6904 | 1.104 | 1.335 | 4.80 | 3.67 | 3.80 |
| 600 | 10²⁰ | 0.6894 | 0.2898 | 0.2529 | 0.4635 | 0.7670 | 0.9195 | 6.33 | 4.40 | 4.61 |
| 900 | 10¹⁷ | 0.5785 | 0.2217 | 0.1952 | 0.3472 | 0.5809 | 0.6882 | 8.04 | 5.14 | 5.37 |
| 900 | 10¹⁹ | 0.5723 | 0.2174 | 0.1917 | 0.3392 | 0.5689 | 0.6734 | 8.16 | 5.19 | 5.42 |
| 900 | 10²⁰ | 0.5285 | 0.1872 | 0.1668 | 0.2834 | 0.4848 | 0.5694 | 9.11 | 5.50 | 5.77 |

### Limits

A mass's error bar is its largest change when a tenth of the k-points is left out of the fit. That covers the sampling alone, and not the functional or the model. Along [−1 2 0] and [0 −1 2] the holes' mass is over 3, so their motion that way would be by hopping, and band transport's values along it aren't to be believed. Spin–orbit coupling is left out of S21, though heavy elements make up much of a band edge in the run that relaxed the cell, so that side's mass is uncertain. Any open shell's filling is the one in which the run settled, and wasn't compared with others. No Boltzmann mobility is given. Moments that heat has disordered would scatter the carriers and change their bands, which this calculation leaves out. Whether the crystal can be doped is a question for its defects.

## Thermoelectric transport in K5Mn5Se3Br9 (S21)

The bands are VASP's, in r²SCAN, with a Hubbard U where the polymorph has one.

The values are those of state S21, which stands for the polymorph. The bands, and any rates of scattering, are those of the calculation of the carriers.

### From the bands alone

The Seebeck coefficient S is the mean entropy that a carrier takes with it, over its charge. It depends on how the time between collisions changes with energy, and not on its size, so with few carriers, all of one kind, the bands nearly settle it. Rigid bands are filled to each doping. Two simple models show how much it hangs on the scattering: one time for all carriers, and a rate in proportion to the density of states, as sound waves give. σ/τ is the conductivity for each second of that one time. A mean S is tr(σS)/tr σ, in which each direction counts by its conductivity, so off-diagonal terms can put it outside the three entries shown. The second model's rate can turn the sign of S, which is that model's doing and no prediction. Where heat excites about as many carriers as the doping gives, electrons and holes cancel in S, which then hangs on the gap and on the ratio of their times.

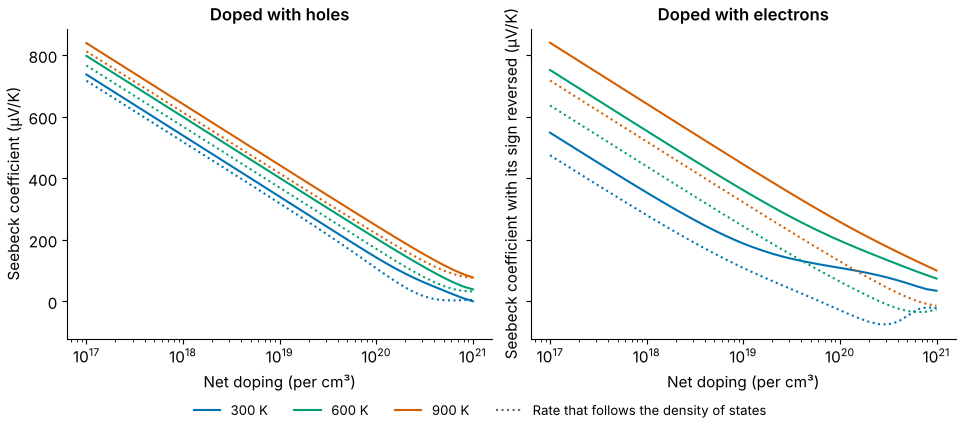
The Seebeck coefficient of K5Mn5Se3Br9 (S21) from its bands alone, for grains side by side. Solid lines give every carrier the same time between collisions, and dotted ones a rate of scattering in proportion to the density of states.

With holes, BoltzTraP2's sums give the following, with S in μV/K:

| T (K) | Net doping per cm³ | Fermi level into the band (eV) | S xx | S yy | S zz | Mean S | Mean S in the second model | σ/τ (S/(m s)) |
| --- | --- | --- | --- | --- | --- | --- | --- | --- |
| 300 | 10¹⁷ | −0.179 | +732 | +900 | +814 | +738 | +718 | 1.84×10¹⁵ |
| 300 | 3×10¹⁷ | −0.151 | +637 | +805 | +719 | +643 | +623 | 5.53×10¹⁵ |
| 300 | 10¹⁸ | −0.120 | +533 | +701 | +616 | +539 | +519 | 1.84×10¹⁶ |
| 300 | 3×10¹⁸ | −0.091 | +439 | +606 | +522 | +445 | +424 | 5.51×10¹⁶ |
| 300 | 10¹⁹ | −0.059 | +335 | +500 | +420 | +341 | +319 | 1.83×10¹⁷ |
| 300 | 3×10¹⁹ | −0.028 | +239 | +398 | +331 | +246 | +221 | 5.36×10¹⁷ |
| 300 | 10²⁰ | +0.013 | +135 | +271 | +235 | +143 | +108 | 1.64×10¹⁸ |
| 300 | 3×10²⁰ | +0.068 | +55 | +130 | +128 | +64 | +19 | 3.67×10¹⁸ |
| 300 | 10²¹ | +0.175 | +6 | −27 | −25 | +1 | +5 | 5.40×10¹⁸ |
| 600 | 10¹⁷ | −0.401 | +792 | +862 | +852 | +798 | +767 | 1.22×10¹⁵ |
| 600 | 3×10¹⁷ | −0.344 | +698 | +767 | +758 | +704 | +672 | 3.67×10¹⁵ |
| 600 | 10¹⁸ | −0.281 | +594 | +664 | +654 | +600 | +569 | 1.22×10¹⁶ |
| 600 | 3×10¹⁸ | −0.224 | +499 | +569 | +559 | +505 | +474 | 3.66×10¹⁶ |
| 600 | 10¹⁹ | −0.161 | +396 | +464 | +455 | +402 | +370 | 1.21×10¹⁷ |
| 600 | 3×10¹⁹ | −0.103 | +301 | +367 | +359 | +307 | +275 | 3.57×10¹⁷ |
| 600 | 10²⁰ | −0.034 | +199 | +256 | +252 | +205 | +171 | 1.11×10¹⁸ |
| 600 | 3×10²⁰ | +0.042 | +111 | +143 | +146 | +115 | +82 | 2.73×10¹⁸ |
| 600 | 10²¹ | +0.170 | +45 | 0 | +19 | +39 | +33 | 5.11×10¹⁸ |
| 900 | 10¹⁷ | −0.641 | +838 | +859 | +875 | +840 | +813 | 8.92×10¹⁴ |
| 900 | 3×10¹⁷ | −0.556 | +743 | +765 | +781 | +745 | +719 | 2.68×10¹⁵ |
| 900 | 10¹⁸ | −0.462 | +639 | +661 | +677 | +642 | +615 | 8.92×10¹⁵ |
| 900 | 3×10¹⁸ | −0.377 | +545 | +566 | +582 | +547 | +520 | 2.67×10¹⁶ |
| 900 | 10¹⁹ | −0.283 | +441 | +462 | +478 | +443 | +417 | 8.86×10¹⁶ |
| 900 | 3×10¹⁹ | −0.196 | +347 | +366 | +383 | +349 | +322 | 2.62×10¹⁷ |
| 900 | 10²⁰ | −0.097 | +245 | +258 | +278 | +247 | +220 | 8.30×10¹⁷ |
| 900 | 3×10²⁰ | +0.005 | +157 | +153 | +180 | +156 | +133 | 2.17×10¹⁸ |
| 900 | 10²¹ | +0.158 | +85 | +20 | +94 | +78 | +77 | 4.88×10¹⁸ |

With four different tenths of the k-points left out of the fit, the mean S at 300 K and 10¹⁹ holes per cm³ is +340.5, +340.6, +340.7 and +340.7.

With electrons, BoltzTraP2's sums give the following, with S in μV/K:

| T (K) | Net doping per cm³ | Fermi level into the band (eV) | S xx | S yy | S zz | Mean S | Mean S in the second model | σ/τ (S/(m s)) |
| --- | --- | --- | --- | --- | --- | --- | --- | --- |
| 300 | 10¹⁷ | −0.098 | −558 | −543 | −538 | −549 | −475 | 5.11×10¹⁵ |
| 300 | 3×10¹⁷ | −0.069 | −465 | −450 | −444 | −455 | −382 | 1.52×10¹⁶ |
| 300 | 10¹⁸ | −0.037 | −364 | −349 | −343 | −354 | −281 | 5.00×10¹⁶ |
| 300 | 3×10¹⁸ | −0.006 | −278 | −262 | −256 | −268 | −194 | 1.43×10¹⁷ |
| 300 | 10¹⁹ | +0.031 | −201 | −181 | −174 | −188 | −109 | 4.10×10¹⁷ |
| 300 | 3×10¹⁹ | +0.068 | −156 | −130 | −121 | −141 | −43 | 9.02×10¹⁷ |
| 300 | 10²⁰ | +0.109 | −127 | −94 | −85 | −109 | +28 | 1.79×10¹⁸ |
| 300 | 3×10²⁰ | +0.152 | −93 | −61 | −59 | −79 | +76 | 3.18×10¹⁸ |
| 300 | 10²¹ | +0.243 | −42 | −31 | −11 | −35 | +22 | 6.11×10¹⁸ |
| 600 | 10¹⁷ | −0.315 | −774 | −735 | −723 | −753 | −637 | 1.59×10¹⁵ |
| 600 | 3×10¹⁷ | −0.258 | −680 | −640 | −629 | −658 | −543 | 4.78×10¹⁵ |
| 600 | 10¹⁸ | −0.196 | −576 | −537 | −525 | −555 | −439 | 1.59×10¹⁶ |
| 600 | 3×10¹⁸ | −0.139 | −483 | −443 | −432 | −461 | −345 | 4.71×10¹⁶ |
| 600 | 10¹⁹ | −0.076 | −383 | −343 | −332 | −362 | −244 | 1.52×10¹⁷ |
| 600 | 3×10¹⁹ | −0.017 | −299 | −258 | −247 | −277 | −155 | 4.21×10¹⁷ |
| 600 | 10²⁰ | +0.051 | −218 | −178 | −166 | −198 | −65 | 1.16×10¹⁸ |
| 600 | 3×10²⁰ | +0.121 | −154 | −116 | −104 | −136 | +9 | 2.61×10¹⁸ |
| 600 | 10²¹ | +0.231 | −89 | −55 | −36 | −75 | +26 | 5.81×10¹⁸ |
| 900 | 10¹⁷ | −0.563 | −862 | −818 | −806 | −841 | −718 | 9.35×10¹⁴ |
| 900 | 3×10¹⁷ | −0.478 | −768 | −724 | −711 | −747 | −624 | 2.80×10¹⁵ |
| 900 | 10¹⁸ | −0.385 | −664 | −620 | −607 | −643 | −520 | 9.34×10¹⁵ |
| 900 | 3×10¹⁸ | −0.299 | −569 | −526 | −513 | −549 | −425 | 2.79×10¹⁶ |
| 900 | 10¹⁹ | −0.206 | −467 | −423 | −410 | −446 | −322 | 9.22×10¹⁶ |
| 900 | 3×10¹⁹ | −0.119 | −375 | −331 | −318 | −354 | −229 | 2.69×10¹⁷ |
| 900 | 10²⁰ | −0.021 | −278 | −236 | −223 | −259 | −130 | 8.29×10¹⁷ |
| 900 | 3×10²⁰ | +0.076 | −197 | −156 | −143 | −180 | −47 | 2.12×10¹⁸ |
| 900 | 10²¹ | +0.210 | −115 | −76 | −64 | −101 | +14 | 5.25×10¹⁸ |

With four different tenths of the k-points left out of the fit, the mean S at 300 K and 10¹⁹ electrons per cm³ is −188.4, −188.6, −188.7 and −188.4.

### Limits

The error bar on a Seebeck coefficient from the bands alone is its largest change when a tenth of the k-points is left out of the fit. That covers the sampling alone, and not the functional or the model. Along [−1 2 0] and [0 −1 2] the holes' mass is over 3, so their motion that way would be by hopping, and band transport's values along it aren't to be believed. Spin–orbit coupling is left out of S21, though heavy elements make up much of a band edge in the run that relaxed the cell, so that side's mass is uncertain. U − J is 1.6 eV on Mn d, as fixed by matching HSE06's moment in this compound. The moments were started opposed, as in the lowest of the calculated orders that fit this cell, and the cell ended with 5.0 μB. That state is kept at every temperature. That parts the two spins' edges by 44 meV for holes and 139 meV for electrons. Once heat disorders the moments both spins would count alike, which can double a band's effective density of states and add up to (k/e) ln 2 to the size of its Seebeck coefficient. Any open shell's filling is the one in which the run settled, and wasn't compared with others. No power factor is given. Moments that heat has disordered would scatter the carriers and change their bands, which this calculation leaves out. The bands are taken as rigid, and as they are at 0 K. Whether the crystal can be doped so far, or survives these temperatures, isn't decided here.
